# Simulated properties of LiCrGaCuCl6, polymorph S7

The nominal charges in LiCrGaCuCl6 are Li +1, Cr +3, Ga +1, Cu +1 and Cl -1. A structure search gave the polymorphs and their orderings their names. “The learned potential” is the interatomic potential of that search. Our DFT code, like VASP, is a plane-wave DFT code. r²SCAN+EpsX is a hybrid whose share of exact exchange is set by the crystal's calculated ε∞. These logs supplement a report on the compound, whose other calculations supply the inputs that aren't derived here.

S7, an ordered state, as relaxed in r²SCAN+rVV10 with no U, in fractional coordinates:
P1; a 6.198, b 6.261, c 13.367, α 100.2, β 92.0, γ 118.0
Li 0.107 0.534 0.997
Li 0.763 0.881 0.995
Cr 0.006 0.062 0.763
Cr 0.339 0.734 0.766
Ga 0.613 0.459 0.352
Ga 0.505 0.312 0.170
Cu 0.600 0.307 0.637
Cu 0.984 0.187 0.459
Cl 0.605 0.670 0.655
Cl 0.396 0.506 0.879
Cl 0.760 0.151 0.877
Cl 0.263 0.962 0.656
Cl 0.957 0.294 0.644
Cl 0.799 0.594 0.095
Cl 0.072 0.821 0.873
Cl 0.627 0.826 0.405
Cl 0.983 0.521 0.413
Cl 0.140 0.269 0.108
Cl 0.475 0.940 0.106
Cl 0.351 0.193 0.442
Li has 6 Cl at 2.48–2.73 Å; Cr has 6 Cl at 2.37–2.81 Å; Ga has 3 Cl at 2.24–2.28 Å; Cu has 3 or 4 Cl at 2.23–2.47 Å.
By those neighbours, the Li polyhedra share edges with one another and form sheets; the Cr polyhedra share edges with one another and form sheets; no two Ga share an anion; the Cu polyhedra share corners with one another and form isolated groups. All the bonds between cations and anions together form sheets.

S2, an ordered state of polymorph S7, as relaxed in r²SCAN+rVV10 with no U, in fractional coordinates:
P1; a 6.259, b 6.265, c 13.388, α 77.8, β 89.7, γ 61.7
Li 0.348 0.630 0.977
Li 0.001 0.284 0.976
Cr 0.593 0.438 0.744
Cr 0.260 0.114 0.741
Ga 0.793 0.714 0.333
Ga 0.733 0.844 0.150
Cu 0.871 0.859 0.633
Cu 0.147 0.996 0.433
Cl 0.860 0.513 0.632
Cl 0.707 0.220 0.085
Cl 0.643 0.660 0.857
Cl 0.216 0.881 0.627
Cl 0.525 0.212 0.634
Cl 0.320 0.349 0.850
Cl 0.033 0.567 0.075
Cl 0.147 0.651 0.406
Cl 0.502 0.002 0.404
Cl 0.009 0.021 0.856
Cl 0.375 0.892 0.084
Cl 0.790 0.353 0.393
Li has 6 Cl at 2.46–2.75 Å; Cr has 6 Cl at 2.37–2.82 Å; Ga has 3 Cl at 2.24–2.27 Å; Cu has 3 or 4 Cl at 2.21–2.53 Å.
By those neighbours, the Li polyhedra share edges with one another and form sheets; the Cr polyhedra share edges with one another and form sheets; no two Ga share an anion; the Cu polyhedra share corners with one another and form isolated groups. All the bonds between cations and anions together form sheets.

A calculation below may use another cell or other axes, or relax the structure again.

## Magnetism of LiCrGaCuCl6, polymorph S7

These runs look for the magnetic ground state. They fix a Hubbard U, try several fillings of the open shells, and go on to compare spin orders where there are any to compare.

Starting structure, polymorph S7 (state S2), as r²SCAN+rVV10 relaxed it
atoms  volume (Å³ an atom)
20     22.455

Our DFT code, linear response in r²SCAN+U, polymorph S7, in a first state, with U in = Cr 4.0 eV, cell repeated 2×2×1
Crystal: 80 atoms, lattice volume = 1796.411 Å³
Cr (atom 14 and its equivalents): n₀ = 4.5362, χ₀ = -0.1252 eV⁻¹, χ = -0.0928 eV⁻¹, U = 2.787 eV
Cr (atom 15 and its equivalents): n₀ = 4.5305, χ₀ = -0.1275 eV⁻¹, χ = -0.0938 eV⁻¹, U = 2.819 eV

Our DFT code, linear response in r²SCAN+U, polymorph S7, in the lowest state of the search below, with U in = Cr 2.8 eV, cell repeated 2×2×1
Crystal: 80 atoms, lattice volume = 1796.411 Å³
Cr (atom 14 and its equivalents): n₀ = 4.5693, χ₀ = -0.1361 eV⁻¹, χ = -0.0981 eV⁻¹, U = 2.840 eV
Cr (atom 15 and its equivalents): n₀ = 4.5644, χ₀ = -0.1390 eV⁻¹, χ = -0.0993 eV⁻¹, U = 2.880 eV

U by element, polymorph S7. The U used comes from the state before the last search, as the mean over that element's sites, and the last column is how far it moves when recalculated in that search's lowest state
element  U used (eV)  from             change (eV)
Cr       2.8          linear response  0.06

Occupation-matrix control in r²SCAN+U, polymorph S7, Cr with 4 electrons: 9 of 9 starts converged (the shell has 5 high-spin fillings), and the lowest 9 are listed
start                     above lowest (eV an ion)  gap (eV)  moments (μB)
↑ z2 xz yz xy, ↓ none     0.0000                    1.67      Cr +3.46,+3.47
↑ z2 xz yz x2-y2, ↓ none  0.0000                    1.67      Cr +3.46,+3.47
↑ z2 yz x2-y2 xy, ↓ none  0.0000                    1.67      Cr +3.46,+3.47
↑ z2 xz x2-y2 xy, ↓ none  0.0000                    1.67      Cr +3.46,+3.47
↑ xz yz x2-y2 xy, ↓ none  0.8035                    0.52      Cr +3.44,+3.44
↑ xz yz xy, ↓ yz          1.1743                    2.35      Cr +1.74,+1.73
↑ xz yz xy, ↓ xz          1.1754                    2.44      Cr +1.73,+1.74
↑ xz yz, ↓ xz yz          3.6392                    1.44      Cr +0.00,+0.00
↑ yz xy, ↓ yz xy          3.8990                    1.37      Cr +0.00,+0.00

Our DFT code, U-ramping in r²SCAN+U, polymorph S7 (some columns)
ramp step   1: up U = 0.0000 eV  F+E_penalty+E_count = -41046.95391600 eV  (n_scf = 21, accepted)
ramp step   2: up U = 0.2500 eV  F+E_penalty+E_count = -41046.79927685 eV  (n_scf = 11, accepted)
ramp step   3: up U = 0.5000 eV  F+E_penalty+E_count = -41046.64652714 eV  (n_scf = 11, accepted)
ramp step   4: up U = 1.0000 eV  F+E_penalty+E_count = -41046.34650761 eV  (n_scf = 11, accepted)
ramp step   5: up U = 1.5000 eV  F+E_penalty+E_count = -41046.05353162 eV  (n_scf = 12, accepted)
ramp step   6: up U = 2.2500 eV  F+E_penalty+E_count = -41045.62670952 eV  (n_scf = 14, accepted)
ramp step   7: up U = 2.8000 eV  F+E_penalty+E_count = -41045.32298798 eV  (n_scf = 14, accepted)

The routes to the ground state at that U, polymorph S7. Each is named for its start, which the run is free to leave. The fillings tried have the nominal charge's count of electrons, or one within an electron of it. Where none of them beat the state that the search began with, an element's lowest filling is that state's
route                          E (eV)        gap (eV)  moments (μB)
lowest of all                  -41045.33156  1.732     Cr +3.46,-3.46
each element's lowest filling  -41045.32299  1.672     Cr +3.46,+3.47
Our code's search              -41045.33156  1.732     Cr +3.46,-3.46
U-ramping                      -41045.32299  1.672     Cr +3.46,+3.47

Unlike fillings after relaxation of the cell and atoms in r²SCAN+U+D4, polymorph S7. The spin orders are calculated on filling 1
state      atoms  volume (Å³ an atom)  space group  E (eV)        gap (eV)  moments (μB)
filling 1  20     22.812               P1           -41047.1037   1.551     Cr +3.49,+3.50
filling 2  20     22.419               P1           -41044.81374  2.328     Cr +1.75,+1.74

The same in HSE06+D4, polymorph S7
state      E (eV)        gap (eV)  moments (μB)
filling 1  -40968.77578  2.935     Cr +3.47,+3.47
filling 2  -40966.42377  2.94      Cr +1.76,+1.75

The primitive cell to which the supercells and wavevectors below refer, and its spins, polymorph S7
a =   3.0146  -5.5374  -0.0377  (Å; length 6.305)
b =  -6.3086  -0.0009   0.0340  (Å; length 6.309)
c =   2.7942   1.5585 -13.0684  (Å; length 13.454)
element  fractional position   moment (μB)
Cr       0.4072 0.4375 0.2562  +3.49
Cr       0.7392 0.1130 0.2582  +3.50

Collinear spin orders in r²SCAN+U, polymorph S7: the lowest 14 of 48, each against parallel spins in its own supercell (rows of the matrix on the primitive cell)
supercell    spins     above parallel (meV a primitive cell)  gap (eV)
100/010/002  uddu      -7.086                                 1.58
100/010/001  ud        -7.086                                 1.58
101/013/004  uuuddddu  -6.241                                 1.60
101/011/002  uudd      -5.379                                 1.60
110/020/001  uudd      -5.379                                 1.60
101/010/004  ududdudu  -5.360                                 1.60
101/010/004  uududdud  -5.305                                 1.61
103/012/004  uudduddu  -5.050                                 1.59
100/040/001  uuuddddu  -4.761                                 1.59
102/010/003  uuduud    -4.746                                 1.59
100/012/003  uuuddu    -4.734                                 1.57
102/010/003  uududd    -4.710                                 1.60
100/011/002  uddu      -4.687                                 1.59
100/020/001  uddu      -4.684                                 1.59

The order that is called the lowest from here on, polymorph S7
ud in 100/010/001
It lies 0.001 meV a primitive cell above uddu in 100/010/002, and is taken because a near-tie goes to the earlier supercell in a fixed list, and to parallel spins.

Heisenberg fit, E = −Σ J s·s′ over pairs of unit spins within 13.5 Å, polymorph S7: 48 orders, rms energy 3.887 meV, rms miss of an order that is left out 0.012 meV
pair   distance (Å)  pairs a cell  J (meV)  error (meV)
Cr–Cr  3.56–3.56     1             -0.639   0.002
Cr–Cr  3.70–3.70     1             -1.699   0.002
Cr–Cr  3.74–3.74     1             -1.159   0.002
Cr–Cr  6.30–6.31     4             0.041    0.001
Cr–Cr  6.44–6.44     2             -0.048   0.001
Cr–Cr  7.28–7.28     1             -0.047   0.002
Cr–Cr  7.35–7.35     1             -0.005   0.002
Cr–Cr  7.38–7.38     1             -0.004   0.002
Cr–Cr  9.54–9.55     2             0.000    0.001
Cr–Cr  9.71–9.71     1             0.003    0.002
Cr–Cr  9.74–9.74     1             0.002    0.002
Cr–Cr  9.82–9.82     1             0.003    0.002
Cr–Cr  9.86–9.86     1             0.003    0.002
Cr–Cr  10.84–10.84   2             -0.001   0.001
Cr–Cr  11.08–11.09   4             -0.000   0.001
Cr–Cr  12.61–12.62   4             -0.000   0.001
Cr–Cr  12.89–12.89   2             0.002    0.001
Cr–Cr  13.09–13.11   3             -0.001   0.001
Cr–Cr  13.19–13.21   2             0.001    0.001
Cr–Cr  13.36–13.36   1             0.000    0.002
Cr–Cr  13.39–13.39   1             -0.000   0.002
Cr–Cr  13.45–13.46   3             0.001    0.001

Our DFT code, HSE06, polymorph S7, the lowest order, run in supercell 100/010/002
Crystal: 40 atoms, lattice volume = 912.487 Å³
Magnetization: 0.0000 μB (182.0000 up, 182.0000 down)
Absolute magnetization: 16.4570 μB (∫|ρ↑−ρ↓|, with the PAW one-centre terms)
E sigma→0 (E₀):  -81929.472844 eV

Our DFT code, HSE06, polymorph S7, a rival (uddu in 100/010/002), run in supercell 100/010/002
Crystal: 40 atoms, lattice volume = 912.487 Å³
Magnetization: 0.0000 μB (182.0000 up, 182.0000 down)
Absolute magnetization: 16.4569 μB (∫|ρ↑−ρ↓|, with the PAW one-centre terms)
E sigma→0 (E₀):  -81929.472844 eV

That rival above the lowest order, polymorph S7. It is the closest among the orders that fit one supercell with the lowest, kept their moments before the hybrid and differ from it in the fitted pairs' alignments. The hybrid's difference is rounded to a hundredth of a meV
functional  meV a primitive cell
r²SCAN+U    -0.001
HSE06       0.000

Classical Monte Carlo on the fitted couplings, without anisotropy, polymorph S7. The order parameter m is the root of the spins' share in their strongest wavevector, and the other columns are the largest cell's. χ is from the net moment's mean square with nothing subtracted, so in a cell with a net moment it grows with the cell
T (K)  m, 512 spins  m, 1152 spins  m, 5184 spins  C (k_B a spin)  χ (μB/T a spin)  net moment / saturation  wavevector
0.799  0.856         0.832          0.757          1.02            0.0655           0.002                    0 0 0
1.06   0.699         0.627          0.850          1.08            0.0674           0.002                    0 0 0
1.41   0.735         0.684          0.664          1.03            0.0717           0.002                    0 0 0.125
1.87   0.729         0.641          0.576          0.98            0.0794           0.003                    0 0 0.125
2.31   0.630         0.689          0.538          1.06            0.0681           0.003                    0 0 0
3.06   0.624         0.650          0.472          0.98            0.0776           0.004                    0 0 0
4.07   0.590         0.603          0.416          1.12            0.0665           0.004                    0 0 0.25
5.03   0.522         0.490          0.354          1.49            0.0796           0.005                    0 0 0.125
6.67   0.362         0.270          0.154          1.33            0.0765           0.006                    0 0 0.125
8.85   0.224         0.164          0.089          1.23            0.0802           0.006                    0 0 0.125
10.9   0.185         0.134          0.071          0.62            0.0969           0.008                    0 0 0.375
14.5   0.162         0.115          0.060          0.43            0.0842           0.009                    0.056 0.889 0.75

Peaks in that Monte Carlo, polymorph S7
spins  peak of m's variance (K)  maximum of smoothed C (K)  its height (k_B a spin)
512    2.56                      6.21                       1.44
1152   3.08                      6.21                       1.46
5184   2.5                       6.21                       1.50
peak of m's variance for 8 sets of couplings drawn from the fit's errors, each cooled through half as many temperatures, 512 spins (K): 2.24, 2.25, 2.34, 0.83, 1.45, 0.54, 0.62, 1.59
their standard deviation (K): 0.75
m at the lowest temperature (0.297 K), from the smallest cell to the largest: 0.746, 0.878, 0.940
the largest cell's strongest wavevector at the 32 temperatures below the peak: 0 0 0 at 24; 0 0 0.125 at 7; 0 0 0.25 at 1
its highest m there: 0.940

The lowest order after its own relaxation in r²SCAN+U+D4, polymorph S7
state         atoms  volume (Å³ an atom)  space group  E (eV)        gap (eV)  moments (μB)
lowest order  20     22.812               P1           -41047.11073  1.601     Cr +3.49,-3.49



Our DFT code, the lowest of the runs with spin–orbit coupling, polymorph S7. Fully relativistic potentials give this energy a zero of its own.
r²SCAN+U gives a shell that isn't half full too little orbital moment, in an f shell by several times, so its orbital and total moments here are unreliable
Magnetization: |M| = 0.0001 μB,  M = (-0.0001, +0.0001, +0.0000) μB
E sigma→0 (E₀):  -41030.765705 eV
--- Hubbard shell moments (per corrected site; Tr N in electrons; μ in μ_B) ---
  shell 0 (Cr): Tr N=4.5518  μ_S=(-1.6559, -2.7947, -2.1414)  μ_L=(+0.0137, +0.0224, +0.0169)  μ=(-1.6421, -2.7722, -2.1245)
  shell 1 (Cr): Tr N=4.5465  μ_S=(+1.6570, +2.7967, +2.1429)  μ_L=(-0.0136, -0.0235, -0.0170)  μ=(+1.6435, +2.7731, +2.1259)

Our DFT code, high-frequency dielectric tensor by linear response in HSE06, polymorph S7, and the hybrid's share of exact exchange
  3.243   -0.029   -0.004
 -0.029    3.177   -0.019
 -0.004   -0.019    3.098
3 / trace = 3 / 9.519 = 0.315
Our DFT code warned that the k-mesh looks too coarse for this response.

On the structure relaxed in r2SCAN+EpsX+D4, polymorph S7 (20 atoms, P1, 22.627 Å³ an atom). The gaps are between the points of a coarse k-mesh, and so are upper limits
method and order                E (eV)        gap (eV)  net moment (μB)  moments (μB)
r2SCAN+EpsX+D4, lowest order    -41037.38651  5.255     0.0              Cr +3.48,-3.48
r2SCAN+EpsX+D4, parallel spins  -41037.37649  5.078     8.0              Cr +3.49,+3.49
HSE06+D4, lowest order          -40968.83731  3.145     0.0              Cr +3.44,-3.44

The lowest order's own cell after that relaxation, and its moments over 0.3 μB, polymorph S7
a =   3.0068  -5.5228   0.0014  (Å; length 6.288)
b =  -6.2912  -0.0003   0.0034  (Å; length 6.291)
c =   2.7232   1.6116 -13.0268  (Å; length 13.406)
element  fractional position   moment (μB)
Cr       0.4140 0.4359 0.2555  +3.48
Cr       0.7450 0.1128 0.2574  -3.48

### Limits

An order is the lowest only among the collinear ones that were tried, and on the one state of the open shells that they started from. Any temperature is for classical spins with fitted couplings. For an open f shell that isn't half filled, those leave out the shell's large anisotropy, and the temperature is no prediction.

## Charges and bonding of LiCrGaCuCl6 in polymorph S7

It is one ordered structure, in space group P1.

Bader's analysis divides space at the surfaces across which the electron density has no gradient, so that each nucleus has a basin. The basins were found in the density of all electrons, rebuilt from the projector-augmented waves, with the weights of Yu and Trinkle in critic2. The smooth valence density was then added up in them, since a grid can't resolve the cusps at the nuclei.

The cell has 20 atoms, and these vectors in Å, which fix the axes x, y and z and all fractional coordinates: a₁ = (6.1977, 0.0120, 0.0384); a₂ = (-2.9494, 5.5223, -0.0054); a₃ = (-0.5359, -2.9577, 13.0244). The density is that of r²SCAN+rVV10 in VASP at 600 eV, on a 4×4×2 mesh of k-points, and is tabulated on a grid of 108×108×240 points. A Hubbard U − J of 1.3 eV on the d shell of Cr is added, as calculated in VASP for this composition, chosen within the range tried to match half of HSE06's gap, and the structure is kept as it was relaxed, without a U and with the relaxation's own spins. The spins are parallel, as in the relaxation, which need not be the lowest order.

```
       N       E                     dE             d eps       ncg     rms          rms(c)
DAV:   1     0.261298307096E+04    0.26130E+04   -0.77305E+04  9224   0.181E+03
DAV:   2     0.304945689080E+03   -0.23080E+04   -0.22123E+04 12858   0.776E+02
DAV:   3    -0.177517042188E+03   -0.48246E+03   -0.46412E+03 15564   0.364E+02
DAV:   4    -0.224827766335E+03   -0.47311E+02   -0.45857E+02 16160   0.118E+02
DAV:   5    -0.227698223226E+03   -0.28705E+01   -0.27628E+01 16064   0.326E+01
DAV:   6    -0.228005779795E+03   -0.30756E+00   -0.29876E+00 16256   0.852E+00    0.305E+01
DAV:   7    -0.176874171957E+03    0.51132E+02   -0.80698E+01 14416   0.718E+01    0.191E+01
DAV:   8    -0.178279359023E+03   -0.14052E+01   -0.57923E+00 16744   0.194E+01    0.143E+01
DAV:   9    -0.178535346202E+03   -0.25599E+00   -0.20354E+00 16360   0.144E+01    0.687E+00
DAV:  10    -0.178483350415E+03    0.51996E-01   -0.10037E+00 16224   0.897E+00    0.390E+00
DAV:  11    -0.178581057566E+03   -0.97707E-01   -0.29751E-01 16136   0.454E+00    0.223E+00
DAV:  12    -0.178584536513E+03   -0.34789E-02   -0.64617E-02 14512   0.167E+00    0.209E+00
DAV:  13    -0.178576436034E+03    0.81005E-02   -0.23815E-02 15696   0.110E+00    0.179E+00
DAV:  14    -0.178568864841E+03    0.75712E-02   -0.42920E-02 14616   0.144E+00    0.857E-01
DAV:  15    -0.178568544639E+03    0.32020E-03   -0.13721E-02 15408   0.689E-01    0.858E-01
DAV:  16    -0.178568157294E+03    0.38734E-03   -0.28752E-03 15352   0.266E-01    0.901E-01
DAV:  17    -0.178567557192E+03    0.60010E-03   -0.73627E-04 15304   0.256E-01    0.797E-01
DAV:  18    -0.178565749987E+03    0.18072E-02   -0.15240E-03 15744   0.645E-01    0.300E-01
DAV:  19    -0.178565473375E+03    0.27661E-03   -0.24352E-03 14240   0.237E-01    0.231E-01
DAV:  20    -0.178565465275E+03    0.81005E-05   -0.74688E-04 15832   0.141E-01    0.164E-01
DAV:  21    -0.178565475068E+03   -0.97936E-05   -0.94047E-05 13856   0.504E-02    0.127E-01
DAV:  22    -0.178565413675E+03    0.61394E-04   -0.52988E-05 11520   0.102E-01    0.961E-02
DAV:  23    -0.178565424268E+03   -0.10593E-04   -0.17715E-04 14408   0.734E-02    0.503E-02
DAV:  24    -0.178565430263E+03   -0.59956E-05   -0.37059E-05 10272   0.331E-02
   1 F= -.17856543E+03 E0= -.17856543E+03  d E =-.297715E-72  mag=     7.9993
```

This is critic2's table, with the atoms in order of atomic number. Volumes are in bohr³, each of 0.14818 Å³. The last column has the valence electrons in each basin, and the columns cp, ncp and mult, which label the sites, aren't used. Nor are Pop and Lap, the sums of the whole density and its Laplacian, which the cusps spoil.

```
* Integrated atomic properties
# Integrable properties 1 to 4
# Id   cp   ncp   Name  Z   mult     Volume            Pop             Lap          electrons
  1    1    1      Li   3   --   2.47071088E+01  2.08668862E+00  9.94857982E-02  2.08706910E+00
  2    2    2      Li   3   --   2.47798768E+01  2.08611048E+00  6.84066476E-02  2.08627705E+00
  3    3    3      Cl   17  --   1.73046846E+02  1.76297470E+01  7.80055298E+00  7.66943973E+00
  4    4    4      Cl   17  --   1.89685155E+02  1.81136711E+01 -1.84307306E+00  7.77845409E+00
  5    5    5      Cl   17  --   1.89947590E+02  1.76757506E+01  1.55517601E-01  7.77657326E+00
  6    6    6      Cl   17  --   1.70801378E+02  1.73774167E+01  1.73620472E+00  7.65628616E+00
  7    7    7      Cl   17  --   1.63720530E+02  1.73893067E+01  6.77924277E-01  7.67899261E+00
  8    8    8      Cl   17  --   2.26115804E+02  1.77115581E+01 -4.74484188E+00  7.70543597E+00
  9    9    9      Cl   17  --   1.89361944E+02  1.76103767E+01  1.16880800E+00  7.74763065E+00
  10   10   10     Cl   17  --   2.16981078E+02  1.73992591E+01 -3.65573817E+00  7.59434576E+00
  11   11   11     Cl   17  --   2.18161765E+02  1.81709184E+01  1.74468813E+00  7.59200656E+00
  12   12   12     Cl   17  --   2.28974042E+02  1.85109504E+01  1.91679746E+00  7.69397322E+00
  13   13   13     Cl   17  --   2.27612466E+02  1.74404549E+01  2.23454406E+00  7.69170796E+00
  14   14   14     Cl   17  --   1.94812135E+02  1.85681182E+01  2.62588518E+00  7.60118608E+00
  15   15   15     Cr   24  --   7.65389179E+01  2.28748645E+01  4.39036452E-02  1.26219853E+01
  16   16   16     Cr   24  --   7.73156893E+01  2.22166342E+01  1.39657747E-01  1.26297479E+01
  17   17   17     Cu   29  --   1.01634055E+02  2.83712828E+01 -1.00968315E+01  1.03425351E+01
  18   18   18     Cu   29  --   1.05391595E+02  2.90823983E+01 -2.97378794E-01  1.03330086E+01
  19   19   19     Ga   31  --   1.05826421E+02  2.87299988E+01 -3.21301736E-01  1.18522050E+01
  20   20   20     Ga   31  --   1.08253272E+02  2.91003009E+01  5.46788915E-01  1.18611412E+01
------------------------------------------------------------------------------------------------
  Sum                            3.01366767E+03  3.78145806E+02 -1.49295021E-11  1.66000001E+02
```

critic2 took 10.8 s, reading the grids included, with 16 threads (AMD EPYC).

The basins hold 166.000 of the cell's 166 valence electrons, and fill 446.58 of its 446.58 Å³. An atom's charge is the valence count that the calculation gives it, less the electrons N in its basin. Its radius is that of a sphere of the basin's volume.

The moments are sums of VASP's spin density in soft-edged spheres round the atoms, as large as can be without overlapping (radii Cr 1.07 Å). They miss the spin between the spheres, so they can lie below VASP's projected moments.

| Site | Atoms | Fractional position | Valence | N | Charge (e) | Volume (Å³) | Radius (Å) | Moment in a sphere (μB) |
| --- | --- | --- | --- | --- | --- | --- | --- | --- |
| Li1 | 1 | 0.107 0.534 0.997 | 3 | 2.087 | +0.913 | 3.66 | 0.96 | 0.00 |
| Li2 | 1 | 0.763 0.881 0.995 | 3 | 2.086 | +0.914 | 3.67 | 0.96 | 0.00 |
| Cr1 | 1 | 0.006 0.062 0.763 | 14 | 12.622 | +1.378 | 11.34 | 1.39 | +3.44 |
| Cr2 | 1 | 0.339 0.734 0.766 | 14 | 12.630 | +1.370 | 11.46 | 1.40 | +3.44 |
| Ga1 | 1 | 0.613 0.459 0.352 | 13 | 11.852 | +1.148 | 15.68 | 1.55 | 0.00 |
| Ga2 | 1 | 0.505 0.312 0.170 | 13 | 11.861 | +1.139 | 16.04 | 1.56 | 0.00 |
| Cu1 | 1 | 0.600 0.307 0.637 | 11 | 10.342 | +0.658 | 15.06 | 1.53 | 0.00 |
| Cu2 | 1 | 0.984 0.187 0.459 | 11 | 10.333 | +0.667 | 15.62 | 1.55 | 0.00 |
| Cl1 | 1 | 0.605 0.670 0.655 | 7 | 7.669 | -0.669 | 25.64 | 1.83 | +0.02 |
| Cl2 | 1 | 0.396 0.506 0.879 | 7 | 7.779 | -0.779 | 28.11 | 1.89 | +0.01 |
| Cl3 | 1 | 0.760 0.151 0.877 | 7 | 7.777 | -0.777 | 28.15 | 1.89 | +0.01 |
| Cl4 | 1 | 0.263 0.962 0.656 | 7 | 7.656 | -0.656 | 25.31 | 1.82 | -0.02 |
| Cl5 | 1 | 0.957 0.294 0.644 | 7 | 7.679 | -0.679 | 24.26 | 1.80 | +0.01 |
| Cl6 | 1 | 0.799 0.594 0.095 | 7 | 7.705 | -0.705 | 33.51 | 2.00 | 0.00 |
| Cl7 | 1 | 0.072 0.821 0.873 | 7 | 7.748 | -0.748 | 28.06 | 1.89 | 0.00 |
| Cl8 | 1 | 0.627 0.826 0.405 | 7 | 7.594 | -0.594 | 32.15 | 1.97 | 0.00 |
| Cl9 | 1 | 0.983 0.521 0.413 | 7 | 7.592 | -0.592 | 32.33 | 1.98 | 0.00 |
| Cl10 | 1 | 0.140 0.269 0.108 | 7 | 7.694 | -0.694 | 33.93 | 2.01 | 0.00 |
| Cl11 | 1 | 0.475 0.940 0.106 | 7 | 7.692 | -0.692 | 33.73 | 2.00 | 0.00 |
| Cl12 | 1 | 0.351 0.193 0.442 | 7 | 7.601 | -0.601 | 28.87 | 1.90 | 0.00 |

For an error bar the charges were found again in r²SCAN+U with lighter settings: 500 eV, a 2×2×1 mesh, a grid of 90×90×192 points and no rVV10.

```
* Integrated atomic properties
# Integrable properties 1 to 4
# Id   cp   ncp   Name  Z   mult     Volume            Pop             Lap          electrons
  1    1    1      Li   3   --   2.49013917E+01  2.08654750E+00 -3.05734565E-03  2.08744602E+00
  2    2    2      Li   3   --   2.49797133E+01  2.08643253E+00 -3.70174466E-02  2.08669495E+00
  3    3    3      Cl   17  --   1.73108532E+02  1.75996724E+01  8.38281172E-01  7.67040205E+00
  4    4    4      Cl   17  --   1.89578743E+02  1.75486637E+01 -2.76880873E-01  7.77867019E+00
  5    5    5      Cl   17  --   1.89850791E+02  1.73463782E+01  3.07680361E-01  7.77685830E+00
  6    6    6      Cl   17  --   1.70856637E+02  1.76394626E+01  1.06207247E+00  7.65663583E+00
  7    7    7      Cl   17  --   1.63693750E+02  1.72161643E+01 -4.50012180E+00  7.67983141E+00
  8    8    8      Cl   17  --   2.26141832E+02  1.75098733E+01 -8.38758965E-01  7.70504436E+00
  9    9    9      Cl   17  --   1.89245984E+02  1.73377663E+01 -3.53955673E-01  7.74797798E+00
  10   10   10     Cl   17  --   2.17028663E+02  1.74453433E+01 -2.51532519E+00  7.59462193E+00
  11   11   11     Cl   17  --   2.18332280E+02  1.72310709E+01  1.04340309E-01  7.59249811E+00
  12   12   12     Cl   17  --   2.28988331E+02  1.72805222E+01 -1.29580998E-01  7.69343495E+00
  13   13   13     Cl   17  --   2.27720894E+02  1.72612647E+01 -2.75305346E-02  7.69120954E+00
  14   14   14     Cl   17  --   1.94888150E+02  1.73218886E+01 -4.33535232E+00  7.60138356E+00
  15   15   15     Cr   24  --   7.64523173E+01  2.16089757E+01  5.63361491E-01  1.26189801E+01
  16   16   16     Cr   24  --   7.72580415E+01  2.21968757E+01  2.86640330E-01  1.26274363E+01
  17   17   17     Cu   29  --   1.01763766E+02  2.75151529E+01  2.22809403E+00  1.03429460E+01
  18   18   18     Cu   29  --   1.05564331E+02  2.78845559E+01  5.70845182E+00  1.03325423E+01
  19   19   19     Ga   31  --   1.05347257E+02  2.86580349E+01  1.22252360E+00  1.18521686E+01
  20   20   20     Ga   31  --   1.07966264E+02  2.85312152E+01  6.96135580E-01  1.18632146E+01
------------------------------------------------------------------------------------------------
  Sum                            3.01366767E+03  3.69305861E+02  1.75681691E-12  1.65999997E+02
```

critic2 took 5.9 s, reading the grids included, with 16 threads (AMD EPYC).

Then they were found with those settings in the hybrid HSE06, with no U.

```
       N       E                     dE             d eps       ncg     rms          rms(c)
DAV:   1    -0.106524730509E+03   -0.10652E+03   -0.22297E+00  2768   0.246E+01    0.296E+00
DAV:   2    -0.106578879333E+03   -0.54149E-01   -0.77143E-01  2732   0.945E+00    0.343E+00
DAV:   3    -0.106579796974E+03   -0.91764E-03   -0.10236E-01  2992   0.384E+00    0.330E+00
DAV:   4    -0.106580854215E+03   -0.10572E-02   -0.20550E-02  2688   0.151E+00    0.270E+00
DAV:   5    -0.106580541456E+03    0.31276E-03   -0.34207E-03  1648   0.609E-01    0.209E+00
DAV:   6    -0.106580269302E+03    0.27215E-03   -0.76613E-04  1212   0.425E-01    0.159E+00
DAV:   7    -0.106580153564E+03    0.11574E-03   -0.85753E-04  1212   0.380E-01    0.122E+00
DAV:   8    -0.106580123065E+03    0.30499E-04   -0.69278E-04  1132   0.416E-01    0.937E-01
DAV:   9    -0.106580128770E+03   -0.57054E-05   -0.60174E-04  1056   0.366E-01    0.712E-01
DAV:  10    -0.106580149182E+03   -0.20412E-04   -0.50303E-04   988   0.390E-01    0.541E-01
DAV:  11    -0.106580184301E+03   -0.35119E-04   -0.53217E-04   992   0.335E-01    0.437E-01
DAV:  12    -0.106580213395E+03   -0.29094E-04   -0.35202E-04   948   0.335E-01    0.332E-01
DAV:  13    -0.106580243134E+03   -0.29738E-04   -0.34293E-04   904   0.295E-01    0.264E-01
DAV:  14    -0.106580267527E+03   -0.24393E-04   -0.25909E-04   884   0.284E-01
   1 F= -.10658027E+03 E0= -.10658027E+03  d E =-.620508E-15  mag=     8.0000
```

```
* Integrated atomic properties
# Integrable properties 1 to 4
# Id   cp   ncp   Name  Z   mult     Volume            Pop             Lap          electrons
  1    1    1      Li   3   --   2.52742915E+01  2.09239306E+00  8.41746104E-03  2.09311370E+00
  2    2    2      Li   3   --   2.53585988E+01  2.09233962E+00 -2.75285598E-02  2.09242786E+00
  3    3    3      Cl   17  --   1.73198358E+02  1.75954581E+01  1.09751087E+00  7.66622316E+00
  4    4    4      Cl   17  --   1.89524989E+02  1.75457082E+01 -3.06165490E-01  7.77659095E+00
  5    5    5      Cl   17  --   1.89821052E+02  1.73437525E+01  3.09098731E-01  7.77508542E+00
  6    6    6      Cl   17  --   1.70886578E+02  1.76340394E+01  9.15796048E-01  7.65149369E+00
  7    7    7      Cl   17  --   1.63764493E+02  1.72081216E+01 -4.19418564E+00  7.67189626E+00
  8    8    8      Cl   17  --   2.26353542E+02  1.75130909E+01 -7.77422168E-01  7.70875737E+00
  9    9    9      Cl   17  --   1.89105038E+02  1.73342992E+01 -3.54217326E-01  7.74589200E+00
  10   10   10     Cl   17  --   2.17633318E+02  1.74476673E+01 -2.59167032E+00  7.59551619E+00
  11   11   11     Cl   17  --   2.18963732E+02  1.72330707E+01  5.14194494E-01  7.59318673E+00
  12   12   12     Cl   17  --   2.29292790E+02  1.72837479E+01 -8.85369034E-02  7.69713041E+00
  13   13   13     Cl   17  --   2.27914324E+02  1.72644575E+01 -8.66583905E-02  7.69481269E+00
  14   14   14     Cl   17  --   1.95418890E+02  1.73224147E+01 -4.58488110E+00  7.60064621E+00
  15   15   15     Cr   24  --   7.67346910E+01  2.16046165E+01  5.95746984E-01  1.26148218E+01
  16   16   16     Cr   24  --   7.75167030E+01  2.21930638E+01  2.78904206E-01  1.26238963E+01
  17   17   17     Cu   29  --   1.00863019E+02  2.75383761E+01  1.78915336E+00  1.03663521E+01
  18   18   18     Cu   29  --   1.04492639E+02  2.79133870E+01  5.47938006E+00  1.03605371E+01
  19   19   19     Ga   31  --   1.04283196E+02  2.86317469E+01  1.24686768E+00  1.18256940E+01
  20   20   20     Ga   31  --   1.07267427E+02  2.85139551E+01  7.76196004E-01  1.18459231E+01
------------------------------------------------------------------------------------------------
  Sum                            3.01366767E+03  3.69305706E+02  5.68245451E-12  1.65999997E+02
```

The error bar is the root of the sum of the squares of the two changes in each element's mean. It covers the settings and the choice between these two functionals, and not the choice of how to divide space.

| Element | First run (e) | Lighter settings (e) | HSE06 (e) | ± |
| --- | --- | --- | --- | --- |
| Li | +0.913 | +0.913 | +0.907 | 0.006 |
| Cr | +1.374 | +1.377 | +1.381 | 0.005 |
| Ga | +1.143 | +1.142 | +1.164 | 0.022 |
| Cu | +0.662 | +0.662 | +0.637 | 0.026 |
| Cl | -0.682 | -0.682 | -0.681 | 0.001 |

Hirshfeld's rule divides space otherwise. It shares the density at each point among the atoms in proportion to their free, neutral densities, and usually gives smaller charges. Here it was applied to the smooth valence density of the first run.

```
* Integrated atomic properties
# Integrable properties 1 to 4
# Id   cp   ncp   Name  Z   mult     Volume            Pop             Lap          electrons
  1    1    1      Li   3   --   1.06363192E+02  2.91554479E+00  1.92924742E+00  2.90131910E+00
  2    2    2      Li   3   --   1.05123429E+02  2.91495268E+00  1.93290575E+00  2.90063817E+00
  3    3    3      Cl   17  --   1.41714112E+02  1.71202713E+01 -7.18788053E-01  7.16298109E+00
  4    4    4      Cl   17  --   1.46536606E+02  1.74975153E+01 -1.19121195E+00  7.17136284E+00
  5    5    5      Cl   17  --   1.46825546E+02  1.70609038E+01 -1.19559417E+00  7.17064755E+00
  6    6    6      Cl   17  --   1.40150235E+02  1.68409454E+01 -7.24125579E-01  7.12409187E+00
  7    7    7      Cl   17  --   1.31522497E+02  1.68438156E+01 -7.52490251E-01  7.13485260E+00
  8    8    8      Cl   17  --   1.67748262E+02  1.71332787E+01 -1.11731396E+00  7.13233360E+00
  9    9    9      Cl   17  --   1.44241028E+02  1.69899331E+01 -1.19229874E+00  7.13591038E+00
  10   10   10     Cl   17  --   1.73014133E+02  1.69469049E+01 -5.89688865E-01  7.14031338E+00
  11   11   11     Cl   17  --   1.74156560E+02  1.77145063E+01 -5.93945199E-01  7.13401432E+00
  12   12   12     Cl   17  --   1.70609541E+02  1.79375073E+01 -1.09702984E+00  7.12514292E+00
  13   13   13     Cl   17  --   1.70513656E+02  1.68688768E+01 -1.09535905E+00  7.12472050E+00
  14   14   14     Cl   17  --   1.55227771E+02  1.80876032E+01 -6.44382043E-01  7.11890841E+00
  15   15   15     Cr   24  --   1.38899562E+02  2.39347896E+01  1.78621329E+00  1.36679539E+01
  16   16   16     Cr   24  --   1.39824976E+02  2.32714013E+01  1.77031627E+00  1.36704903E+01
  17   17   17     Cu   29  --   1.33496146E+02  2.88618268E+01  3.42072417E-01  1.08390985E+01
  18   18   18     Cu   29  --   1.48272247E+02  2.95955974E+01  3.92007504E-01  1.08520323E+01
  19   19   19     Ga   31  --   1.88845257E+02  2.96440518E+01  1.42657933E+00  1.27659444E+01
  20   20   20     Ga   31  --   1.90582916E+02  2.99655805E+01  1.33288572E+00  1.27272452E+01
------------------------------------------------------------------------------------------------
  Sum                            3.01366767E+03  3.78145806E+02 -1.60674807E-10  1.66000001E+02
```

critic2 took 21.4 s, reading the grids included, with 16 threads (AMD EPYC).

| Element | Valence | Mean N | Hirshfeld charge (e) | Bader charge (e) |
| --- | --- | --- | --- | --- |
| Li | 3 | 2.901 | +0.099 | +0.913 |
| Cr | 14 | 13.669 | +0.331 | +1.374 |
| Ga | 13 | 12.747 | +0.253 | +1.143 |
| Cu | 11 | 10.846 | +0.154 | +0.662 |
| Cl | 7 | 7.140 | -0.140 | -0.682 |

The nominal charges are oxidation states that were assumed with the composition, and not calculated, so they need not be this structure's. Against them the mean Bader charges are Li +0.91 for +1 (91%), Cr +1.37 for +3 (46%), Ga +1.14 for +1 (114%), Cu +0.66 for +1 (66%) and Cl -0.68 for -1 (68%).

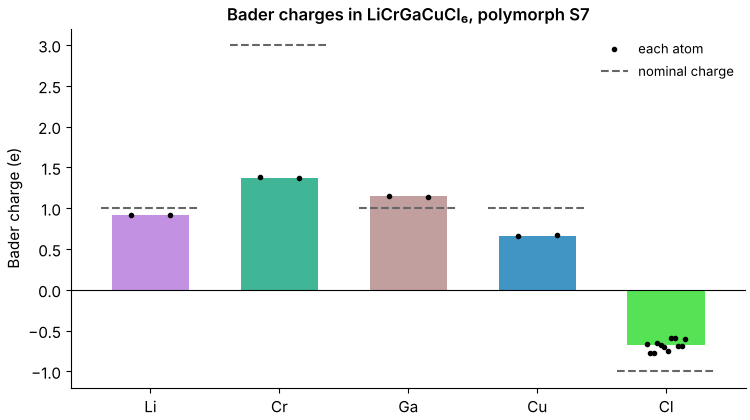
The Bader charge of each atom (dots) and each element's mean (bars), with the assumed nominal charges (dashed).

Neighbours are pairs with no third atom in the sphere that they span, and within 1.2 times either atom's nearest distance, with each distance scaled by the two covalent radii. A contact with under a fifth of the density of the densest one between the same elements is left out, as is one whose line dips twice. Along each pair's straight line the density of all electrons was interpolated, and its least value found. That lies close to the bond critical point of an unbent bond. It is low where closed shells touch, and higher where electrons are shared. Its place divides the distance into two radii.

| Pair | Distance (Å) | In the cell | Least density (e/Å³) | First radius (Å) | Second radius (Å) |
| --- | --- | --- | --- | --- | --- |
| Ga1–Cl9 | 2.237 | 1 | 0.568 | 0.98 | 1.25 |
| Ga1–Cl8 | 2.245 | 1 | 0.558 | 0.99 | 1.26 |
| Ga2–Cl11 | 2.252 | 1 | 0.544 | 0.99 | 1.26 |
| Ga2–Cl10 | 2.254 | 1 | 0.542 | 0.99 | 1.26 |
| Ga1–Cl12 | 2.274 | 1 | 0.524 | 1.00 | 1.27 |
| Ga2–Cl6 | 2.277 | 1 | 0.515 | 1.00 | 1.28 |
| Ga1–Ga2 | 2.393 | 1 | 0.516 | 1.20 | 1.20 |
| Cu1–Cl1 | 2.227 | 1 | 0.526 | 1.02 | 1.20 |
| Cu1–Cl5 | 2.247 | 1 | 0.503 | 1.03 | 1.21 |
| Cu1–Cl4 | 2.261 | 1 | 0.488 | 1.04 | 1.22 |
| Cu2–Cl8 | 2.267 | 1 | 0.478 | 1.04 | 1.22 |
| Cu2–Cl12 | 2.274 | 1 | 0.471 | 1.05 | 1.23 |
| Cu2–Cl9 | 2.286 | 1 | 0.462 | 1.05 | 1.23 |
| Cu2–Cl5 | 2.473 | 1 | 0.311 | 1.11 | 1.36 |
| Cr2–Cl2 | 2.366 | 1 | 0.396 | 1.04 | 1.32 |
| Cr1–Cl3 | 2.369 | 1 | 0.391 | 1.04 | 1.33 |
| Cr2–Cl1 | 2.375 | 1 | 0.389 | 1.04 | 1.33 |
| Cr1–Cl4 | 2.391 | 1 | 0.367 | 1.05 | 1.34 |
| Cr2–Cl4 | 2.398 | 1 | 0.362 | 1.06 | 1.34 |
| Cr2–Cl7 | 2.410 | 1 | 0.349 | 1.06 | 1.35 |
| Cr1–Cl7 | 2.435 | 1 | 0.336 | 1.07 | 1.36 |
| Cr1–Cl5 | 2.442 | 1 | 0.336 | 1.07 | 1.37 |
| Cr1–Cl1 | 2.656 | 1 | 0.238 | 1.22 | 1.43 |
| Cr2–Cl3 | 2.789 | 1 | 0.181 | 1.28 | 1.51 |
| Cr1–Cl2 | 2.807 | 1 | 0.176 | 1.29 | 1.52 |
| Cr2–Cl5 | 2.808 | 1 | 0.177 | 1.29 | 1.52 |
| Li1–Cl10 | 2.476 | 1 | 0.091 | 0.84 | 1.63 |
| Li2–Cl11 | 2.478 | 1 | 0.091 | 0.84 | 1.64 |
| Li1–Cl6 | 2.479 | 1 | 0.091 | 0.84 | 1.64 |
| Li1–Cl2 | 2.480 | 1 | 0.096 | 0.82 | 1.66 |
| Li2–Cl6 | 2.508 | 1 | 0.084 | 0.85 | 1.66 |
| Li2–Cl3 | 2.509 | 1 | 0.090 | 0.83 | 1.68 |
| Li1–Cl3 | 2.554 | 1 | 0.077 | 0.84 | 1.71 |
| Li2–Cl2 | 2.555 | 1 | 0.077 | 0.84 | 1.71 |
| Li1–Cl11 | 2.605 | 1 | 0.066 | 0.89 | 1.72 |
| Li2–Cl10 | 2.605 | 1 | 0.066 | 0.89 | 1.72 |
| Li2–Cl7 | 2.671 | 1 | 0.053 | 0.91 | 1.76 |
| Li1–Cl7 | 2.729 | 1 | 0.047 | 0.93 | 1.80 |

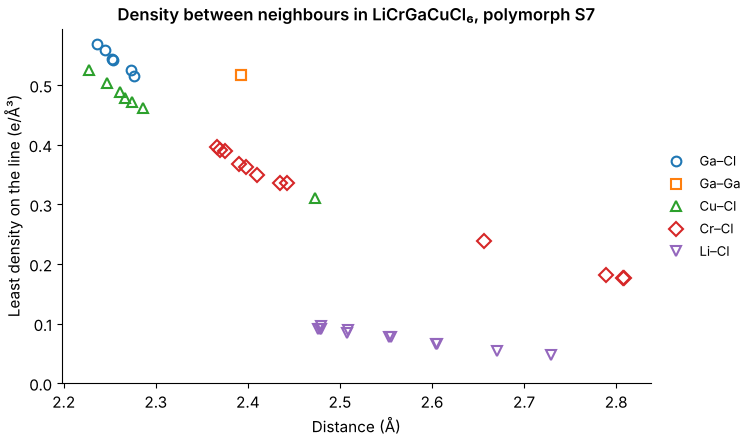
The least electron density on the straight line between each pair of neighbours, against their distance.

This is the density in e/Å³ along the densest contact of each pair of elements, against the share of the way from the first atom to the second.

| Share | Ga–Cl, 2.24 Å | Ga–Ga, 2.39 Å | Cu–Cl, 2.23 Å | Cr–Cl, 2.37 Å | Li–Cl, 2.48 Å |
| --- | --- | --- | --- | --- | --- |
| 0.15 | 33.8 | 27.6 | 30.7 | 13.4 | 1.86 |
| 0.20 | 12.1 | 8.94 | 12.8 | 7.47 | 0.585 |
| 0.25 | 4.24 | 3.03 | 4.98 | 3.38 | 0.21 |
| 0.30 | 1.7 | 1.3 | 2.06 | 1.47 | 0.108 |
| 0.35 | 0.877 | 0.772 | 1 | 0.704 | 0.0982 |
| 0.40 | 0.617 | 0.595 | 0.627 | 0.442 | 0.125 |
| 0.45 | 0.569 | 0.531 | 0.528 | 0.398 | 0.179 |
| 0.50 | 0.629 | 0.516 | 0.569 | 0.462 | 0.266 |
| 0.55 | 0.77 | 0.534 | 0.712 | 0.602 | 0.405 |
| 0.60 | 0.988 | 0.601 | 0.945 | 0.821 | 0.619 |
| 0.65 | 1.29 | 0.779 | 1.27 | 1.13 | 0.932 |
| 0.70 | 1.65 | 1.31 | 1.66 | 1.53 | 1.35 |
| 0.75 | 2 | 3.03 | 2.03 | 1.93 | 1.82 |
| 0.80 | 2.81 | 8.94 | 2.86 | 2.51 | 2.33 |
| 0.85 | 8.96 | 27.6 | 9.11 | 6.85 | 5.5 |

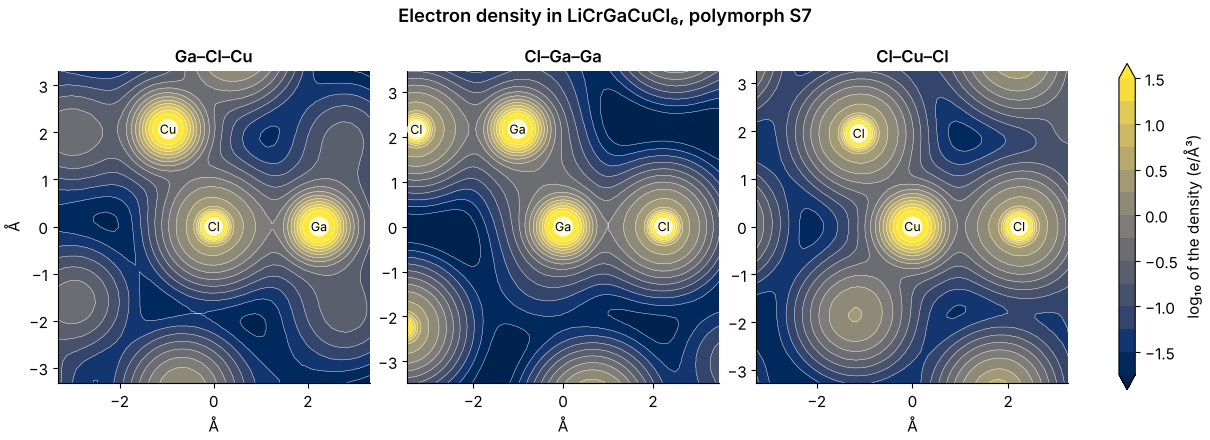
The density of all electrons in planes through Ga–Cl–Cu, Cl–Ga–Ga and Cl–Cu–Cl, with contours a quarter of a decade apart. Atoms within 0.35 Å of a plane are labelled.

The electron localisation function, ELF, is near 1 where electrons pair, 0.5 in a uniform gas, and near 0 between closed shells. It was found from the smooth valence orbitals, as the mean of the two spins', on a grid of 40×40×80 points, so it is only qualitative near a nucleus, and means nothing inside the cores. These are its values along the same lines.

| Share | Ga–Cl | Ga–Ga | Cu–Cl | Cr–Cl | Li–Cl |
| --- | --- | --- | --- | --- | --- |
| 0.25 | 0.10 | 0.16 | 0.10 | 0.61 | 0.14 |
| 0.30 | 0.17 | 0.24 | 0.15 | 0.38 | 0.01 |
| 0.35 | 0.18 | 0.29 | 0.15 | 0.15 | 0.04 |
| 0.40 | 0.20 | 0.45 | 0.13 | 0.08 | 0.23 |
| 0.45 | 0.34 | 0.67 | 0.19 | 0.19 | 0.61 |
| 0.50 | 0.61 | 0.79 | 0.42 | 0.47 | 0.80 |
| 0.55 | 0.77 | 0.69 | 0.69 | 0.74 | 0.85 |
| 0.60 | 0.83 | 0.46 | 0.82 | 0.85 | 0.88 |
| 0.65 | 0.85 | 0.30 | 0.87 | 0.88 | 0.89 |
| 0.70 | 0.84 | 0.25 | 0.86 | 0.87 | 0.89 |
| 0.75 | 0.78 | 0.16 | 0.82 | 0.83 | 0.87 |

| Pair | Mean ELF where the density is least |
| --- | --- |
| Ga–Cl | 0.29 |
| Ga–Ga | 0.79 |
| Cu–Cl | 0.20 |
| Cr–Cl | 0.14 |
| Li–Cl | 0.01 |

Its maxima above 0.6 that lie over 0.45 Å from every nucleus mark bonding pairs, lone pairs, or the closed outer shell of an anion or a cation. One this close to a heavy atom can lie inside its core. In a void with almost no density the function is unreliable. Those over 0.5 Å beyond the nearest atom's covalent radius aren't listed. This is the highest beside each site.

| Nearest site | ELF | Fractional position | Distance (Å) | Next nearest | Its distance (Å) |
| --- | --- | --- | --- | --- | --- |
| Cl4 | 0.92 | 0.200 0.875 0.600 | 0.81 | Cu1 | 2.62 |
| Cl12 | 0.91 | 0.350 0.075 0.412 | 0.77 | Ga1 | 2.49 |
| Cl8 | 0.91 | 0.550 0.850 0.362 | 0.81 | Cu2 | 2.61 |
| Cl9 | 0.91 | 0.075 0.575 0.375 | 0.77 | Ga1 | 2.59 |
| Cl1 | 0.91 | 0.600 0.700 0.600 | 0.80 | Cu1 | 2.59 |
| Cl10 | 0.91 | 0.100 0.300 0.162 | 0.80 | Ga2 | 2.47 |
| Cl11 | 0.91 | 0.525 0.900 0.150 | 0.78 | Li2 | 2.60 |
| Cl6 | 0.91 | 0.900 0.700 0.138 | 0.78 | Ga2 | 2.64 |
| Cl5 | 0.90 | 0.050 0.425 0.662 | 0.73 | Cr2 | 2.12 |
| Cl2 | 0.90 | 0.500 0.475 0.875 | 0.76 | Li2 | 2.48 |
| Cl7 | 0.90 | 0.150 0.900 0.925 | 0.77 | Li1 | 2.55 |
| Cl3 | 0.90 | 0.700 0.225 0.862 | 0.76 | Li1 | 2.69 |
| Ga2 | 0.80 | 0.550 0.325 0.262 | 1.24 | Ga1 | 1.26 |
| Cr2 | 0.78 | 0.375 0.675 0.762 | 0.51 | Cl2 | 2.06 |
| Cr1 | 0.78 | 0.950 0.100 0.762 | 0.51 | Cl3 | 2.03 |

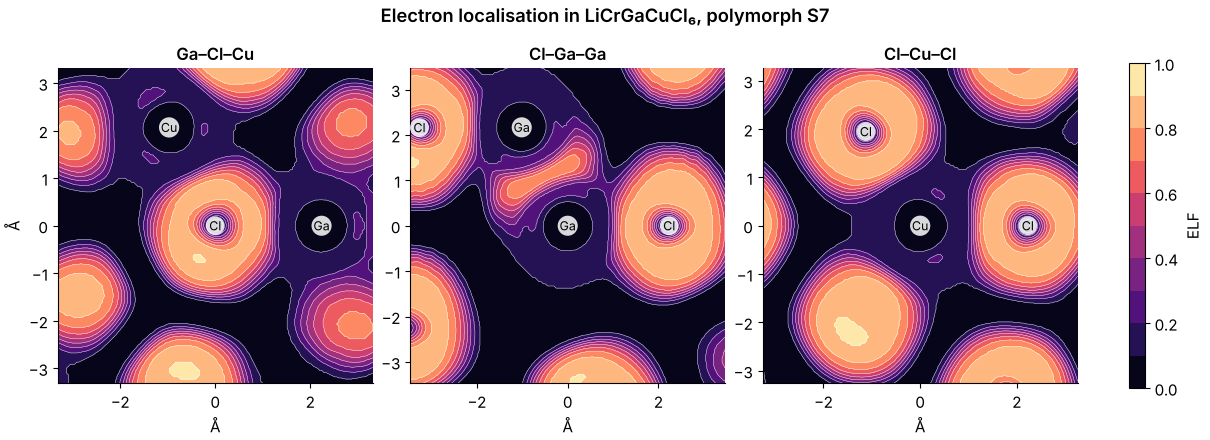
The electron localisation function of the valence electrons in planes through Ga–Cl–Cu, Cl–Ga–Ga and Cl–Cu–Cl. Atoms within 0.35 Å of a plane are labelled, and values inside their cores mean nothing. Any specks or ragged edges where the density is low are numerical noise.

VASP averages an electron's electrostatic energy in the smooth density over a small sphere round each nucleus. Between atoms of one element, a lower energy tends to bind the core electrons more tightly. It isn't a core level, which also feels exchange and correlation, and the true shape of the atom's own shells inside its sphere. So calculated core levels can split by more or less. These are VASP's values in eV, with the atoms in order of atomic number.

```
 average (electrostatic) potential at core
       1 -43.2099       2 -43.2606       3-151.2486       4-151.0813       5-151.0851
       6-151.8043       7-151.6487       8-151.2271       9-151.3972      10-151.2057
      11-151.2527      12-151.2670      13-151.2585      14-151.4747      15 -99.5817
      16 -99.5647      17 -60.4551      18 -60.2500      19-118.6586      20-118.8127
```

| Site | Energy at the core (eV) | Below the element's mean (eV) | Madelung potential of the Bader charges (V) | Of the nominal charges (V) |
| --- | --- | --- | --- | --- |
| Li1 | -43.210 | -0.03 | -8.50 | -9.59 |
| Li2 | -43.261 | +0.03 | -8.44 | -9.32 |
| Cr1 | -99.582 | +0.01 | -11.00 | -12.68 |
| Cr2 | -99.565 | -0.01 | -10.97 | -12.72 |
| Ga1 | -118.659 | -0.08 | -8.19 | -16.26 |
| Ga2 | -118.813 | +0.08 | -7.97 | -15.44 |
| Cu1 | -60.455 | +0.10 | -7.39 | -5.18 |
| Cu2 | -60.250 | -0.10 | -7.86 | -15.09 |
| Cl1 | -151.249 | -0.08 | +6.55 | +18.24 |
| Cl2 | -151.081 | -0.25 | +8.47 | +18.93 |
| Cl3 | -151.085 | -0.24 | +8.44 | +19.00 |
| Cl4 | -151.804 | +0.48 | +6.66 | +19.08 |
| Cl5 | -151.649 | +0.32 | +6.77 | +17.90 |
| Cl6 | -151.227 | -0.10 | +7.04 | +4.06 |
| Cl7 | -151.397 | +0.07 | +8.41 | +19.92 |
| Cl8 | -151.206 | -0.12 | +4.89 | +1.67 |
| Cl9 | -151.253 | -0.08 | +4.86 | +1.92 |
| Cl10 | -151.267 | -0.06 | +7.06 | +3.84 |
| Cl11 | -151.258 | -0.07 | +7.01 | +3.87 |
| Cl12 | -151.475 | +0.15 | +5.01 | +3.25 |

The Madelung potentials are Ewald sums over point charges at the other nuclei. A higher one binds electrons more tightly, but it leaves out the atom's own charge and the shapes of its neighbours, so it need not follow small shifts. Their energy, E = ½ Σ qV, is -3.26 eV per atom with the Bader charges and -6.97 with the nominal ones.

## Thermal expansion and heat capacity of polymorph S7

The phonons here are calculated in the learned interatomic potential that was used for the structure search.

A harmonic crystal doesn't expand. A real one does because its frequencies change with strain, so that straining it can lower the phonons' free energy at the cost of some elastic energy. Two routes are taken. The first expands to first order about the static structure, which gives every direction. The second finds the least of the free energy over several volumes, which also gives the bulk modulus against temperature, but it keeps the static shape of the cell at each volume. Neither includes the change of frequency that the phonons' own amplitudes bring.

### Polymorph S7

The structure (P1, 20 atoms) was taken from DFT and relaxed again in the learned potential, since phonons need a structure at rest in the forces that are used. Its volume went from 22.329 to 22.658 Å³ per atom, a change of 1.5%, and the furthest that an atom moved within the cell was 0.416 Å. The conventional cell is then a = 6.287, b = 6.284 and c = 13.434 Å, with α = 101.7°, β = 90.5° and γ = 118.5°.

The force constants come from moving each of the 20 atoms of the primitive cell by ±0.02 Å along three axes, in a supercell of 1960 atoms whose shortest repeat is 36.9 Å. On a mesh of 12×12×6 wave vectors, which avoids Γ, the frequencies reach 11.41 THz and average 5.28 THz. The lowest is 0.17 THz, so none is imaginary.

The mesh's modes are spread as follows, per atom of the crystal. Each mode is divided among the elements by their shares of its kinetic energy.

| Frequency (THz) | All | Li | Cl | Cr | Cu | Ga |
| --- | --- | --- | --- | --- | --- | --- |
| 0.00 to 0.38 | 0.0022 | 0.0000 | 0.0012 | 0.0003 | 0.0004 | 0.0004 |
| 0.38 to 0.76 | 0.0145 | 0.0002 | 0.0074 | 0.0016 | 0.0029 | 0.0023 |
| 0.76 to 1.14 | 0.0916 | 0.0006 | 0.0256 | 0.0041 | 0.0519 | 0.0094 |
| 1.14 to 1.52 | 0.1469 | 0.0013 | 0.0602 | 0.0080 | 0.0551 | 0.0223 |
| 1.52 to 1.90 | 0.1728 | 0.0015 | 0.0792 | 0.0100 | 0.0582 | 0.0239 |
| 1.90 to 2.28 | 0.1757 | 0.0021 | 0.1192 | 0.0169 | 0.0230 | 0.0145 |
| 2.28 to 2.66 | 0.1646 | 0.0024 | 0.1156 | 0.0181 | 0.0154 | 0.0130 |
| 2.66 to 3.04 | 0.1308 | 0.0043 | 0.0870 | 0.0168 | 0.0135 | 0.0093 |
| 3.04 to 3.42 | 0.1490 | 0.0046 | 0.0962 | 0.0221 | 0.0078 | 0.0183 |
| 3.42 to 3.81 | 0.1672 | 0.0049 | 0.1020 | 0.0266 | 0.0055 | 0.0283 |
| 3.81 to 4.19 | 0.1144 | 0.0084 | 0.0763 | 0.0105 | 0.0008 | 0.0183 |
| 4.19 to 4.57 | 0.0877 | 0.0061 | 0.0664 | 0.0083 | 0.0006 | 0.0063 |
| 4.57 to 4.95 | 0.1328 | 0.0037 | 0.1011 | 0.0238 | 0.0018 | 0.0024 |
| 4.95 to 5.33 | 0.0715 | 0.0025 | 0.0528 | 0.0142 | 0.0013 | 0.0007 |
| 5.33 to 5.71 | 0.0285 | 0.0043 | 0.0224 | 0.0009 | 0.0005 | 0.0004 |
| 5.71 to 6.09 | 0.1314 | 0.0391 | 0.0826 | 0.0028 | 0.0045 | 0.0023 |
| 6.09 to 6.47 | 0.1392 | 0.0246 | 0.0983 | 0.0027 | 0.0095 | 0.0041 |
| 6.47 to 6.85 | 0.0626 | 0.0129 | 0.0421 | 0.0010 | 0.0036 | 0.0031 |
| 6.85 to 7.23 | 0.1285 | 0.0292 | 0.0762 | 0.0031 | 0.0127 | 0.0072 |
| 7.23 to 7.61 | 0.1262 | 0.0254 | 0.0672 | 0.0028 | 0.0144 | 0.0163 |
| 7.61 to 7.99 | 0.0714 | 0.0126 | 0.0520 | 0.0027 | 0.0032 | 0.0010 |
| 7.99 to 8.37 | 0.0911 | 0.0368 | 0.0460 | 0.0039 | 0.0035 | 0.0010 |
| 8.37 to 8.75 | 0.0865 | 0.0206 | 0.0475 | 0.0081 | 0.0075 | 0.0027 |
| 8.75 to 9.13 | 0.0694 | 0.0089 | 0.0392 | 0.0158 | 0.0012 | 0.0044 |
| 9.13 to 9.51 | 0.0863 | 0.0082 | 0.0509 | 0.0147 | 0.0005 | 0.0120 |
| 9.51 to 9.89 | 0.1044 | 0.0136 | 0.0506 | 0.0272 | 0.0003 | 0.0127 |
| 9.89 to 10.27 | 0.1318 | 0.0137 | 0.0696 | 0.0238 | 0.0002 | 0.0245 |
| 10.27 to 10.65 | 0.0654 | 0.0061 | 0.0360 | 0.0084 | 0.0001 | 0.0147 |
| 10.65 to 11.03 | 0.0058 | 0.0005 | 0.0033 | 0.0006 | 0.0000 | 0.0014 |
| 11.03 to 11.42 | 0.0500 | 0.0010 | 0.0262 | 0.0000 | 0.0001 | 0.0227 |

#### Heat capacity and entropy

With x = hν/kT, a mode adds k·x²eˣ/(eˣ − 1)² to the heat capacity, k[x/(eˣ − 1) − ln(1 − e⁻ˣ)] to the entropy, and hν/2 + kT ln(1 − e⁻ˣ) to the free energy. These are averaged over the mesh, and given per atom. The mean square frequency is 36.73 THz², which corresponds to a Debye temperature of (h/k)·√(5⟨ν²⟩/3) = 375 K.

| T (K) | Free energy (meV) | Energy (meV) | Entropy (k) | Cv (k) | Cv (J/(g K)) |
| --- | --- | --- | --- | --- | --- |
| 0 | 32.77 | 32.77 | 0.0000 | 0.0000 | 0.0000 |
| 30 | 32.58 | 33.22 | 0.2495 | 0.5034 | 0.1034 |
| 40 | 32.29 | 33.76 | 0.4282 | 0.7472 | 0.1534 |
| 50 | 31.84 | 34.51 | 0.6194 | 0.9719 | 0.1996 |
| 75 | 29.97 | 37.14 | 1.1085 | 1.4553 | 0.2988 |
| 100 | 27.07 | 40.70 | 1.5812 | 1.8308 | 0.3759 |
| 125 | 23.19 | 44.96 | 2.0211 | 2.1080 | 0.4329 |
| 150 | 18.39 | 49.73 | 2.4242 | 2.3083 | 0.4740 |
| 200 | 6.39 | 60.27 | 3.1264 | 2.5600 | 0.5257 |
| 250 | −8.39 | 71.63 | 3.7141 | 2.7003 | 0.5545 |
| 300 | −25.49 | 83.46 | 4.2145 | 2.7843 | 0.5717 |
| 350 | −44.61 | 95.58 | 4.6480 | 2.8380 | 0.5828 |
| 400 | −65.47 | 107.89 | 5.0295 | 2.8742 | 0.5902 |
| 450 | −87.89 | 120.33 | 5.3695 | 2.8996 | 0.5954 |
| 500 | −111.70 | 132.87 | 5.6760 | 2.9180 | 0.5992 |
| 600 | −162.98 | 158.13 | 6.2104 | 2.9425 | 0.6042 |
| 700 | −218.50 | 183.55 | 6.6652 | 2.9575 | 0.6073 |
| 800 | −277.68 | 209.08 | 7.0608 | 2.9674 | 0.6093 |
| 900 | −340.06 | 234.69 | 7.4108 | 2.9741 | 0.6107 |
| 1000 | −405.30 | 260.34 | 7.7244 | 2.9790 | 0.6117 |

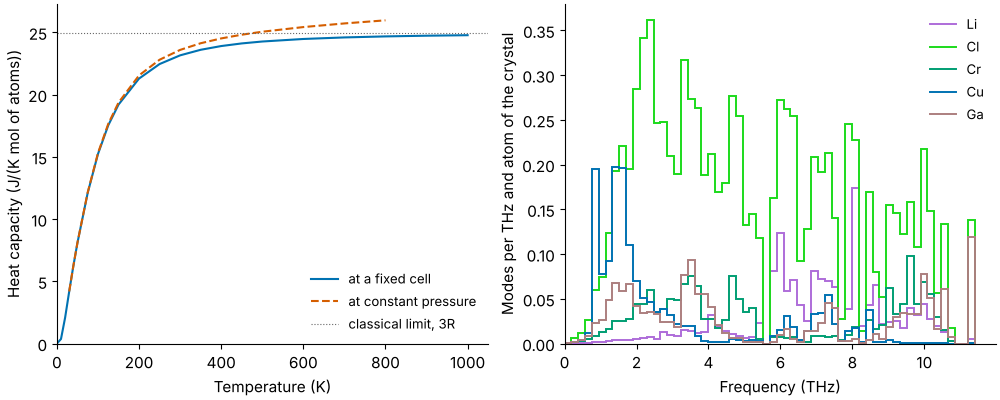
The lattice's heat capacity in S7 (left), and the density of the phonons from which it comes, divided among the elements by their shares of each mode's kinetic energy (right). The curve at constant pressure ends before the strain from warming passes 1.7% in the mean or 3% in one direction.

#### Stiffness

The cell was strained by ±0.6% in each of the six Voigt directions, with shears as engineering strains, and its atoms were relaxed each time. x, y and z are the Cartesian axes in which the conventional cell's unit vectors are a = (1.000, 0.000, 0.019), b = (−0.478, 0.878, −0.015), c = (−0.027, −0.229, 0.973). Stresses are in GPa, and positive in tension.

| Strain | xx | yy | zz | yz | xz | xy | Energy (meV/atom) | Largest shift (Å) |
| --- | --- | --- | --- | --- | --- | --- | --- | --- |
| +xx | 0.263 | 0.113 | 0.067 | 0.001 | 0.002 | −0.016 | 0.113 | 0.025 |
| −xx | −0.278 | −0.121 | −0.071 | −0.002 | −0.002 | 0.016 | 0.117 | 0.025 |
| +yy | 0.114 | 0.246 | 0.071 | 0.002 | −0.001 | −0.002 | 0.106 | 0.020 |
| −yy | −0.121 | −0.262 | −0.075 | −0.003 | 0.001 | 0.001 | 0.110 | 0.020 |
| +zz | 0.066 | 0.070 | 0.216 | −0.004 | 0.002 | 0.000 | 0.093 | 0.021 |
| −zz | −0.072 | −0.076 | −0.232 | 0.004 | −0.002 | −0.001 | 0.097 | 0.015 |
| +yz | 0.001 | 0.003 | −0.005 | 0.041 | 0.005 | −0.004 | 0.017 | 0.019 |
| −yz | −0.001 | −0.003 | 0.003 | −0.040 | −0.005 | 0.004 | 0.017 | 0.019 |
| +xz | 0.003 | −0.002 | 0.001 | 0.005 | 0.035 | −0.005 | 0.015 | 0.015 |
| −xz | −0.002 | 0.001 | −0.003 | −0.005 | −0.034 | 0.005 | 0.014 | 0.016 |
| +xy | −0.018 | −0.003 | 0.000 | −0.004 | −0.005 | 0.090 | 0.038 | 0.013 |
| −xy | 0.015 | 0.001 | −0.001 | 0.004 | 0.005 | −0.090 | 0.038 | 0.012 |

Each column of the stiffness is the difference between two such stresses over 0.012. So C₁₁ = (0.263 − (−0.278))/0.012 = 45.1 GPa. Making the matrix symmetric and giving it the relaxed structure's symmetry changes no entry by more than 0.1 GPa.

| C (GPa) | xx | yy | zz | yz | xz | xy |
| --- | --- | --- | --- | --- | --- | --- |
| xx | 45.1 | 19.5 | 11.5 | 0.2 | 0.4 | −2.7 |
| yy | 19.5 | 42.4 | 12.2 | 0.5 | −0.2 | −0.3 |
| zz | 11.5 | 12.2 | 37.3 | −0.7 | 0.3 | 0.1 |
| yz | 0.2 | 0.5 | −0.7 | 6.8 | 0.8 | −0.7 |
| xz | 0.4 | −0.2 | 0.3 | 0.8 | 5.7 | −0.8 |
| xy | −2.7 | −0.3 | 0.1 | −0.7 | −0.8 | 15.0 |

Its least eigenvalue is 5.2 GPa, so it resists every strain. Its inverse is the compliance S, and one over the sum of S's upper left nine entries is the static bulk modulus under even pressure, 22.9 GPa.

#### Grüneisen parameters

The force constants were calculated again in each of the twelve strained cells. A mode with eigenvector e and angular frequency ω then has γᵢ = −⟨e|∂D/∂εᵢ|e⟩/(2ω²) = −∂ln ω/∂εᵢ, where D is the dynamical matrix, and its volume parameter is the mean of γ along x, y and z. The optical modes at Γ are these. Modes within 0.005 THz share their mean. No separate long-range electric term is added to the phonons, so the splitting of longitudinal from transverse optical modes is missing at Γ and rough near it.

| Mode | THz | Mostly | γ xx | γ yy | γ zz | γ volume |
| --- | --- | --- | --- | --- | --- | --- |
| 4 | 0.69 | Cl 57% | −5.23 | 1.19 | 3.90 | −0.05 |
| 5 | 1.00 | Cl 50% | 2.11 | −0.73 | 4.89 | 2.09 |
| 6 | 1.09 | Cu 80% | −2.13 | 1.76 | 1.17 | 0.27 |
| 7 | 1.22 | Cl 52% | 0.40 | 0.78 | 3.38 | 1.52 |
| 8 | 1.34 | Cl 56% | 1.47 | 0.94 | 3.24 | 1.88 |
| 9 | 1.68 | Cu 81% | −1.34 | −0.40 | −0.78 | −0.84 |
| 10 | 1.95 | Cl 77% | 0.05 | 0.26 | 1.62 | 0.64 |
| 11 | 2.02 | Cl 90% | 0.57 | −0.59 | 2.14 | 0.71 |
| 12 | 2.14 | Cl 75% | 0.35 | 0.87 | 1.89 | 1.04 |
| 13 | 2.39 | Cl 60% | 0.83 | 0.83 | 1.79 | 1.15 |
| 14 | 2.49 | Cl 51% | 1.09 | 1.25 | 3.02 | 1.78 |
| 15 | 2.65 | Cl 59% | 0.67 | 0.74 | 0.98 | 0.80 |
| 16 | 2.72 | Cl 68% | 1.20 | 0.66 | 0.96 | 0.94 |
| 17 | 3.07 | Cl 60% | 0.48 | 0.53 | 0.54 | 0.52 |
| 18 | 3.13 | Cl 44% | 1.00 | 0.79 | 0.05 | 0.61 |
| 19 | 3.26 | Cl 67% | 0.71 | 1.05 | 0.68 | 0.82 |
| 20 | 3.33 | Cl 63% | 0.85 | 1.20 | 0.56 | 0.87 |
| 21 | 3.38 | Cl 65% | 0.87 | 0.59 | 0.47 | 0.64 |
| 22 | 3.56 | Cl 56% | 0.65 | 0.76 | 0.48 | 0.63 |
| 23 | 3.63 | Cl 53% | 0.32 | 0.57 | 0.74 | 0.54 |
| 24 | 3.76 | Cl 84% | 1.56 | 2.10 | 1.60 | 1.76 |
| 25 | 3.90 | Cl 64% | 0.77 | 1.16 | 0.16 | 0.69 |
| 26 | 4.09 | Cl 74% | 0.99 | 0.74 | 0.37 | 0.70 |
| 27 | 4.29 | Cl 65% | 0.67 | 0.61 | 0.06 | 0.44 |
| 28 | 4.37 | Cl 75% | 0.00 | 0.30 | 1.15 | 0.49 |
| 29 | 4.51 | Cl 72% | 0.60 | 0.82 | 0.17 | 0.53 |
| 30 | 4.69 | Cl 79% | 0.36 | 0.66 | 0.92 | 0.65 |
| 31 | 4.78 | Cl 67% | 0.76 | 1.53 | 0.89 | 1.06 |
| 32 | 5.14 | Cl 66% | 1.10 | 1.58 | 0.92 | 1.20 |
| 33 | 5.49 | Cl 58% | 1.40 | 3.03 | 1.70 | 2.04 |
| 34 | 5.80 | Cl 82% | 1.43 | 0.79 | 0.46 | 0.89 |
| 35 | 5.92 | Cl 56% | 0.99 | 3.39 | 1.19 | 1.86 |
| 36 | 5.97 | Cl 87% | 1.80 | 1.97 | 0.54 | 1.44 |
| 37 | 6.07 | Cl 70% | 1.49 | 1.97 | 0.96 | 1.47 |
| 38 | 6.16 | Cl 66% | 1.67 | 1.53 | 1.20 | 1.46 |
| 39 | 6.38 | Cl 71% | 1.27 | 1.89 | 1.16 | 1.44 |
| 40 | 6.97 | Cl 65% | 0.94 | 1.46 | −0.23 | 0.72 |
| 41 | 6.99 | Li 74% | 1.96 | 1.38 | 1.89 | 1.74 |
| 42 | 7.19 | Cl 52% | 1.17 | 0.73 | 0.74 | 0.88 |
| 43 | 7.28 | Cl 57% | 1.40 | 1.03 | 0.20 | 0.88 |
| 44 | 7.38 | Cl 57% | 1.14 | 0.72 | 0.39 | 0.75 |
| 45 | 7.52 | Cl 87% | 1.07 | 0.76 | 0.49 | 0.77 |
| 46 | 7.84 | Cl 51% | 1.37 | 1.15 | 1.03 | 1.19 |
| 47 | 8.04 | Cl 74% | 0.88 | 0.43 | 0.67 | 0.66 |
| 48 | 8.09 | Cl 47% | 0.81 | 0.60 | 1.09 | 0.83 |
| 49 | 8.43 | Cl 61% | 0.94 | 0.85 | 0.45 | 0.74 |
| 50 | 8.75 | Cl 58% | 0.53 | 0.85 | 0.17 | 0.52 |
| 51 | 9.02 | Cl 58% | 0.77 | 0.57 | 0.41 | 0.58 |
| 52 | 9.26 | Cl 62% | 0.77 | 0.31 | 0.37 | 0.49 |
| 53 | 9.36 | Cl 60% | 0.46 | 0.60 | 0.37 | 0.48 |
| 54 | 9.53 | Cl 47% | 0.71 | 0.38 | 0.45 | 0.51 |
| 55 | 9.67 | Cl 50% | 1.05 | 0.46 | 0.39 | 0.63 |
| 56 | 9.83 | Li 53% | 0.49 | 0.59 | 0.23 | 0.43 |
| 57 | 9.87 | Cl 67% | 0.55 | 0.83 | 0.68 | 0.69 |
| 58 | 10.01 | Cl 69% | 0.83 | 0.61 | 0.58 | 0.67 |
| 59 | 10.38 | Cr 44% | 0.83 | 0.57 | 0.28 | 0.56 |
| 60 | 11.40 | Cl 52% | 0.44 | 0.42 | 0.27 | 0.38 |

Over the whole mesh, with the branches numbered by frequency at each wave vector:

| Branch | Range (THz) | Mean γ | Its standard deviation | Heat capacity at 300 K (k) | Mostly |
| --- | --- | --- | --- | --- | --- |
| 1 | 0.17 to 0.91 | 0.02 | 0.90 | 0.999 | Cu 69% |
| 2 | 0.20 to 1.38 | 1.59 | 0.46 | 0.997 | Cl 42% |
| 3 | 0.33 to 1.46 | 1.18 | 0.55 | 0.997 | Cl 42% |
| 4 | 0.71 to 1.52 | 0.89 | 0.81 | 0.996 | Cu 44% |
| 5 | 0.88 to 1.59 | 0.97 | 0.67 | 0.996 | Cu 44% |
| 6 | 1.09 to 1.71 | 1.23 | 0.52 | 0.995 | Cl 45% |
| 7 | 1.24 to 1.81 | 1.20 | 0.41 | 0.994 | Cl 48% |
| 8 | 1.35 to 1.90 | 0.92 | 0.34 | 0.994 | Cl 48% |
| 9 | 1.64 to 2.02 | 0.98 | 0.44 | 0.993 | Cl 47% |
| 10 | 1.92 to 2.12 | 0.93 | 0.28 | 0.991 | Cl 66% |
| 11 | 2.00 to 2.22 | 0.93 | 0.22 | 0.990 | Cl 73% |
| 12 | 2.09 to 2.35 | 1.04 | 0.19 | 0.989 | Cl 72% |
| 13 | 2.16 to 2.42 | 1.11 | 0.19 | 0.989 | Cl 71% |
| 14 | 2.32 to 2.53 | 1.13 | 0.18 | 0.988 | Cl 69% |
| 15 | 2.40 to 2.67 | 1.05 | 0.24 | 0.986 | Cl 69% |
| 16 | 2.50 to 2.77 | 0.96 | 0.21 | 0.985 | Cl 70% |
| 17 | 2.71 to 3.08 | 0.94 | 0.19 | 0.983 | Cl 66% |
| 18 | 2.82 to 3.15 | 0.87 | 0.17 | 0.982 | Cl 66% |
| 19 | 2.95 to 3.29 | 0.80 | 0.17 | 0.980 | Cl 66% |
| 20 | 3.19 to 3.39 | 0.67 | 0.10 | 0.977 | Cl 68% |
| 21 | 3.28 to 3.50 | 0.70 | 0.11 | 0.976 | Cl 61% |
| 22 | 3.38 to 3.58 | 0.67 | 0.11 | 0.975 | Cl 59% |
| 23 | 3.50 to 3.71 | 0.74 | 0.13 | 0.973 | Cl 56% |
| 24 | 3.59 to 3.77 | 0.92 | 0.26 | 0.972 | Cl 67% |
| 25 | 3.75 to 4.08 | 0.52 | 0.12 | 0.969 | Cl 67% |
| 26 | 3.79 to 4.22 | 0.69 | 0.17 | 0.966 | Cl 66% |
| 27 | 4.02 to 4.31 | 0.60 | 0.12 | 0.964 | Cl 68% |
| 28 | 4.26 to 4.60 | 0.77 | 0.26 | 0.960 | Cl 78% |
| 29 | 4.44 to 4.74 | 1.11 | 0.26 | 0.956 | Cl 76% |
| 30 | 4.61 to 4.83 | 0.79 | 0.23 | 0.954 | Cl 74% |
| 31 | 4.75 to 4.94 | 0.84 | 0.18 | 0.952 | Cl 80% |
| 32 | 5.03 to 5.22 | 1.18 | 0.13 | 0.946 | Cl 72% |
| 33 | 5.18 to 5.51 | 1.33 | 0.20 | 0.941 | Cl 78% |
| 34 | 5.75 to 5.91 | 1.62 | 0.50 | 0.931 | Cl 62% |
| 35 | 5.88 to 6.02 | 1.73 | 0.40 | 0.928 | Cl 58% |
| 36 | 5.97 to 6.21 | 1.30 | 0.28 | 0.925 | Cl 71% |
| 37 | 6.07 to 6.34 | 1.23 | 0.28 | 0.922 | Cl 69% |
| 38 | 6.17 to 6.41 | 1.24 | 0.22 | 0.919 | Cl 72% |
| 39 | 6.35 to 6.89 | 1.35 | 0.29 | 0.915 | Cl 65% |
| 40 | 6.65 to 7.00 | 0.81 | 0.09 | 0.906 | Cl 74% |
| 41 | 6.79 to 7.13 | 1.22 | 0.35 | 0.903 | Cl 55% |
| 42 | 6.99 to 7.25 | 0.95 | 0.22 | 0.898 | Cl 60% |
| 43 | 7.11 to 7.37 | 0.94 | 0.22 | 0.895 | Cl 55% |
| 44 | 7.33 to 7.52 | 0.85 | 0.16 | 0.891 | Cl 54% |
| 45 | 7.47 to 7.80 | 0.98 | 0.16 | 0.886 | Cl 50% |
| 46 | 7.83 to 8.02 | 0.81 | 0.11 | 0.876 | Cl 77% |
| 47 | 7.91 to 8.10 | 0.75 | 0.09 | 0.874 | Cl 75% |
| 48 | 8.08 to 8.29 | 0.97 | 0.05 | 0.870 | Li 58% |
| 49 | 8.37 to 8.43 | 0.70 | 0.10 | 0.862 | Cl 61% |
| 50 | 8.47 to 8.91 | 0.84 | 0.11 | 0.853 | Cl 47% |
| 51 | 8.92 to 9.17 | 0.54 | 0.05 | 0.843 | Cl 57% |
| 52 | 9.10 to 9.33 | 0.50 | 0.04 | 0.838 | Cl 63% |
| 53 | 9.30 to 9.60 | 0.53 | 0.03 | 0.830 | Cl 55% |
| 54 | 9.55 to 9.74 | 0.53 | 0.04 | 0.824 | Cl 47% |
| 55 | 9.63 to 9.97 | 0.52 | 0.04 | 0.818 | Cl 49% |
| 56 | 9.79 to 10.05 | 0.56 | 0.05 | 0.813 | Cl 53% |
| 57 | 9.88 to 10.22 | 0.57 | 0.04 | 0.809 | Cl 54% |
| 58 | 10.05 to 10.47 | 0.50 | 0.04 | 0.802 | Cl 49% |
| 59 | 10.38 to 10.78 | 0.50 | 0.02 | 0.792 | Cl 59% |
| 60 | 11.36 to 11.41 | 0.38 | 0.01 | 0.764 | Cl 52% |

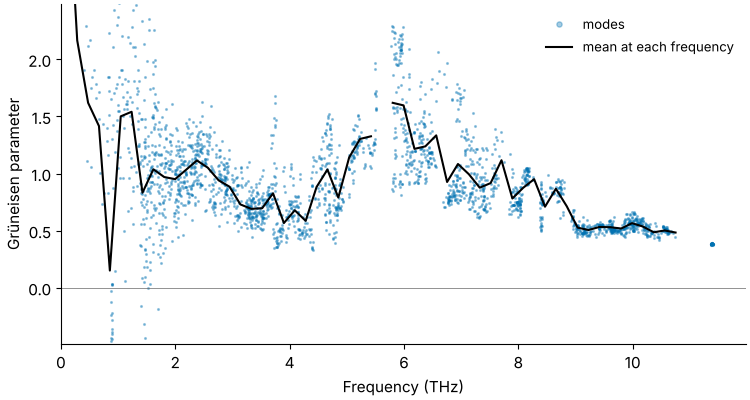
The volume Grüneisen parameters of 2,500 modes of S7 picked at random from the mesh, of which 26 lie outside the plot. A positive one softens as the crystal swells. Modes with a negative one hold 1.5% of the heat capacity at 300 K.

#### Expansion to first order

Warming at a fixed cell builds up a thermal pressure, positive in compression, whose slope with temperature is Σ c·γᵢ/V over the modes, where c is a mode's heat capacity. Letting the cell yield turns that into α = S·Σ c·γ/V. At 300 K, Cv = 2.7843 k per atom and V = 22.658 Å³ per atom, so Cv/V = 1.6966 MPa/K.

| Direction | γ, weighted by heat capacity | Thermal pressure's slope (MPa/K) | α (10⁻⁶/K) |
| --- | --- | --- | --- |
| xx | 0.853 | 1.447 | 14.90 |
| yy | 1.005 | 1.705 | 25.64 |
| zz | 0.854 | 1.449 | 26.26 |
| yz | 0.066 | 0.112 | 18.87 |
| xz | −0.014 | −0.025 | −7.10 |
| xy | 0.064 | 0.109 | 10.75 |

The first three add up to a volume coefficient of 66.8×10⁻⁶/K, and the shears are engineering strains. The tensor's principal values are 9.3, 22.0, 35.5×10⁻⁶/K. Zero-point motion alone swells the static cell by 0.82% in volume. The heat capacity at constant pressure adds T·V·α·C·α, which is 0.0526 k per atom at 300 K.

| T (K) | γ = αBV/Cv | α along a (10⁻⁶/K) | along b | along c | α volume | Volume over the static one (%) | Cp (J/(K mol of atoms)) |
| --- | --- | --- | --- | --- | --- | --- | --- |
| 30 | 1.032 | −0.14 | 2.49 | 7.50 | 13.81 | 0.835 | 4.188 |
| 40 | 1.005 | 0.94 | 3.70 | 9.88 | 19.96 | 0.851 | 6.219 |
| 50 | 0.990 | 2.10 | 4.96 | 11.61 | 25.57 | 0.874 | 8.092 |
| 75 | 0.969 | 5.10 | 8.18 | 14.57 | 37.47 | 0.954 | 12.137 |
| 100 | 0.952 | 7.74 | 10.99 | 16.69 | 46.32 | 1.059 | 15.295 |
| 125 | 0.938 | 9.76 | 13.14 | 18.27 | 52.55 | 1.183 | 17.642 |
| 150 | 0.928 | 11.24 | 14.69 | 19.44 | 56.91 | 1.320 | 19.354 |
| 200 | 0.914 | 13.11 | 16.65 | 20.93 | 62.21 | 1.619 | 21.539 |
| 250 | 0.907 | 14.15 | 17.73 | 21.77 | 65.10 | 1.938 | 22.798 |
| 300 | 0.903 | 14.77 | 18.38 | 22.28 | 66.80 | 2.269 | 23.587 |
| 350 | 0.900 | 15.16 | 18.79 | 22.61 | 67.88 | 2.605 | 24.122 |
| 400 | 0.898 | 15.43 | 19.07 | 22.83 | 68.61 | 2.947 | 24.510 |
| 450 | 0.897 | 15.62 | 19.26 | 22.98 | 69.11 | 3.291 | 24.808 |
| 500 | 0.896 | 15.75 | 19.40 | 23.09 | 69.48 | 3.638 | 25.048 |
| 600 | 0.895 | 15.93 | 19.59 | 23.24 | 69.97 | 4.335 | 25.421 |
| 700 | 0.894 | 16.04 | 19.71 | 23.34 | 70.26 | 5.036 | 25.714 |
| 800 | 0.893 | 16.12 | 19.78 | 23.40 | 70.46 | 5.740 | 25.963 |

Under 30 K the mesh is too coarse for the few modes that count. By 900 K the strain from warming has passed 1.7% in the mean or 3% in one direction, and a theory of first order gives no value.

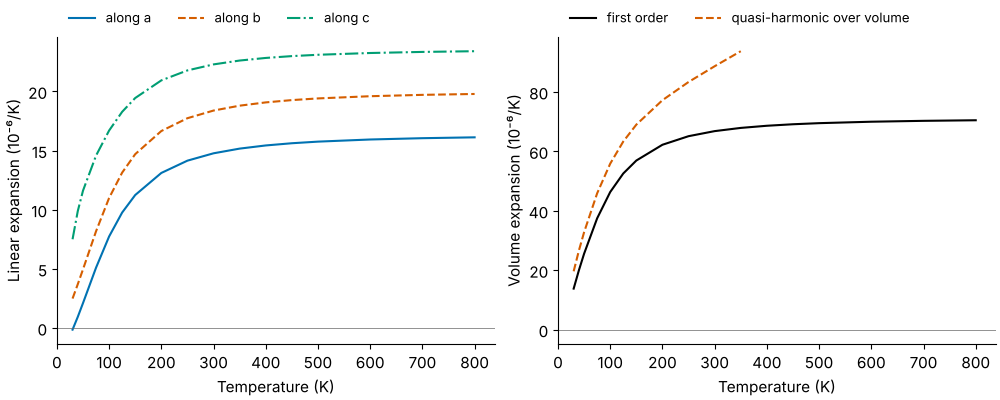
The coefficients of thermal expansion of S7, along the conventional cell's axes to first order (left) and of its volume (right). The first-order curves end before the strain from warming passes 1.7% in the mean or 3% in one direction. The quasi-harmonic curve ends where its least free energy leaves the volumes in the fit, or at 1,000 K.

#### The quasi-harmonic approximation over volume

At each of these volumes the cell's shape and the atoms were relaxed in the static potential, and the phonons were calculated again. Energies are in meV per atom, the static one being measured from the static minimum.

| Change (%) | Volume (Å³/atom) | Static energy | Static pressure (GPa) | Lowest mode (THz) | Mean (THz) | Phonons' free energy at 0 K | 300 K | 600 K | 900 K | In the fit |
| --- | --- | --- | --- | --- | --- | --- | --- | --- | --- | --- |
| −3.5 | 21.865 | 2.19 | 0.928 | 0.18 | 5.450 | 33.81 | −22.73 | −157.71 | −332.23 | yes |
| −2.0 | 22.205 | 0.69 | 0.500 | 0.17 | 5.375 | 33.34 | −23.95 | −160.04 | −335.70 | yes |
| −1.0 | 22.431 | 0.17 | 0.240 | 0.17 | 5.327 | 33.05 | −24.74 | −161.54 | −337.93 | yes |
| 0.0 | 22.658 | 0.00 | 0.000 | 0.17 | 5.283 | 32.77 | −25.49 | −162.98 | −340.06 | yes |
| 1.0 | 22.885 | 0.16 | −0.219 | 0.17 | 5.241 | 32.51 | −26.23 | −164.38 | −342.15 | yes |
| 2.0 | 23.111 | 0.61 | −0.416 | 0.16 | 5.202 | 32.27 | −26.93 | −165.72 | −344.15 | yes |
| 3.5 | 23.451 | 1.77 | −0.658 | 0.14 | 5.149 | 31.94 | −28.18 | −168.17 | −347.79 | yes |
| 5.0 | 23.791 | 3.38 | −0.849 | 0.15 | 5.115 | 31.73 | −28.67 | −169.09 | −349.16 | no |
| 7.0 | 24.244 | 6.06 | −1.026 | 0.12 | 5.073 | 31.47 | −29.72 | −171.15 | −352.23 | no |
| 9.5 | 24.810 | 9.73 | −1.057 | 0.22i | 5.064 | 31.42 | −30.27 | −172.17 | −353.71 | no |

Modes that are imaginary or under 0.1 THz are left out of the sums, and take their entropy with them. So the fit uses the longest run of volumes round the static one in which a real lowest mode keeps a third of its frequency, the share that is left out changes by under 0.05%, the cell relaxed, and the results lie on smooth curves.

The static energy is fitted by a third-order Birch–Murnaghan curve, which gives the calculated pressures within 0.02 GPa, and the phonons' free energy by a parabola, which misses it at 300 K by at most 0.078 meV per atom. Their sum F is least at the equilibrium volume. There B = V·∂²F/∂V², α = (∂s/∂V)/B with s the entropy, and Cp = Cv + T·V·B·α².

| T (K) | Volume (Å³/atom) | B (GPa) | α volume (10⁻⁶/K) | The same to first order | Cp (J/(K mol of atoms)) |
| --- | --- | --- | --- | --- | --- |
| 0 | 22.8431 | 22.4 | 0.0 | 0.0 | 0.000 |
| 50 | 22.8609 | 22.1 | 32.8 | 25.6 | 8.173 |
| 75 | 22.8835 | 21.7 | 45.9 | 37.5 | 12.243 |
| 100 | 22.9129 | 21.4 | 55.9 | 46.3 | 15.415 |
| 125 | 22.9470 | 21.0 | 63.3 | 52.5 | 17.771 |
| 150 | 22.9850 | 20.6 | 69.0 | 56.9 | 19.489 |
| 200 | 23.0695 | 19.9 | 77.2 | 62.2 | 21.694 |
| 250 | 23.1623 | 19.2 | 83.3 | 65.1 | 22.983 |
| 300 | 23.2622 | 18.4 | 88.6 | 66.8 | 23.816 |
| 350 | 23.3685 | 17.6 | 93.7 | 67.9 | 24.409 |

By 400 K the least free energy has left the volumes in the fit, and no value is given.

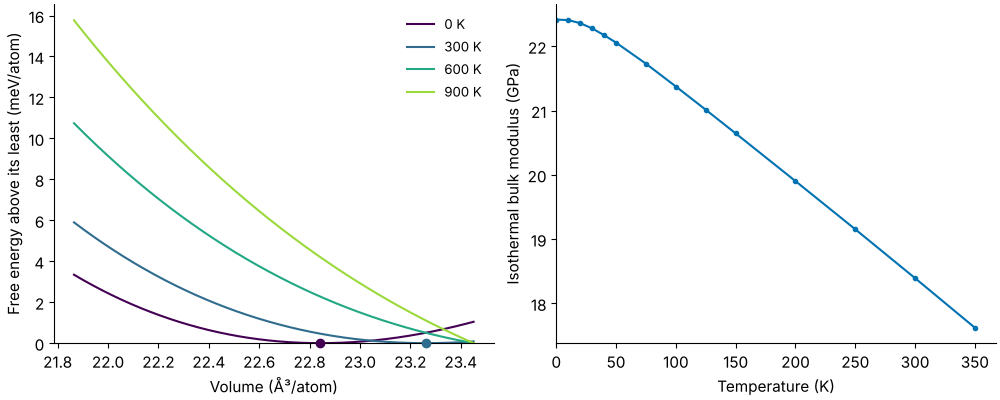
The fitted quasi-harmonic free energy of S7 against volume, each curve measured from its own lowest value, with a dot on each minimum that lies inside the range (left). The bulk modulus is the curvature at the minimum (right).

#### Error bars

The first-order calculation was repeated with a supercell of 780 atoms, a mesh of 10×10×4 and strains of ±1.0%. Its lowest mode is 0.23 THz. At 300 K the two runs give the following.

| Run | α along a (10⁻⁶/K) | along b | along c | α volume | γ = αBV/Cv | Static B (GPa) | Cp (J/(K mol of atoms)) | Entropy (J/(K mol of atoms)) |
| --- | --- | --- | --- | --- | --- | --- | --- | --- |
| Main | 14.77 | 18.38 | 22.28 | 66.80 | 0.90 | 22.93 | 23.59 | 35.04 |
| Repeated | 15.24 | 18.24 | 22.70 | 67.42 | 0.91 | 22.90 | 23.59 | 35.04 |

The fit over volume was repeated without an outer volume.

| Fit | B (GPa) | α volume (10⁻⁶/K) |
| --- | --- | --- |
| All volumes | 18.39 | 88.63 |
| Without the smallest | 16.86 | 100.25 |

| Value | Source | Arithmetic | Change |
| --- | --- | --- | --- |
| Volume expansion, first order (10⁻⁶/K) | supercell, mesh and strain | 67.42 − 66.80 | 0.62 |
| Volume expansion, first order (10⁻⁶/K) | the two theories | 88.63 − 66.80 | 21.83 |
| Volume expansion, quasi-harmonic over volume (10⁻⁶/K) | the two theories | 66.80 − 88.63 | −21.83 |
| Volume expansion, quasi-harmonic over volume (10⁻⁶/K) | the fit's range | 100.25 − 88.63 | 11.62 |
| Grüneisen parameter, αBV/Cv | supercell, mesh and strain | 0.91 − 0.90 | 0.01 |
| Grüneisen parameter, αBV/Cv | the two theories | 21.83 × 0.0135, which is BV/Cv in 10⁶ K | 0.29 |
| Cp (J/(K mol of atoms)) | supercell, mesh and strain | 23.59 − 23.59 | 0.00 |
| Cp (J/(K mol of atoms)) | the expansion's bar | 2 × 21.84/66.80 × 0.44, which is Cp − Cv | 0.29 |
| Vibrational entropy (J/(K mol of atoms)) | supercell, mesh and strain | 35.04 − 35.04 | 0.00 |
| Static bulk modulus (GPa) | supercell, mesh and strain | 22.90 − 22.93 | −0.03 |
| Bulk modulus, quasi-harmonic over volume (GPa) | the fit's range | 16.86 − 18.39 | −1.53 |

A value's bar is the root of the sum of the squares of its changes, and at least one in the last place that is printed.

### The polymorph's values

| At 300 K | Value | Error bar | The bar covers |
| --- | --- | --- | --- |
| Volume expansion, first order (10⁻⁶/K) | 66.8 | ±21.8 | supercell, mesh and strain; the two theories |
| Volume expansion, quasi-harmonic over volume (10⁻⁶/K) | 88.6 | ±24.7 | the two theories; the fit's range |
| Grüneisen parameter, αBV/Cv | 0.90 | ±0.29 | supercell, mesh and strain; the two theories |
| Cp (J/(K mol of atoms)) | 23.59 | ±0.29 | supercell, mesh and strain; the expansion's bar |
| Vibrational entropy (J/(K mol of atoms)) | 35.04 | ±0.01 | supercell, mesh and strain |
| Static bulk modulus (GPa) | 22.9 | ±0.1 | supercell, mesh and strain |
| Bulk modulus, quasi-harmonic over volume (GPa) | 18.4 | ±1.5 | the fit's range |
| Cp (J/(g K)) | 0.583 | ±0.007 | supercell, mesh and strain; the expansion's bar |
| Debye temperature of the hot limit, from the mean square frequency (K) | 375 | not calculated | nothing |

The linear expansion of S7 at 300 K, to first order and in 10⁻⁶/K, is:

| Run | Along a | Along b | Along c | Least principal value | Middle | Greatest |
| --- | --- | --- | --- | --- | --- | --- |
| Main | 14.8 | 18.4 | 22.3 | 9.3 | 22.0 | 35.5 |
| Repeated with other settings | 15.2 | 18.2 | 22.7 | 8.8 | 22.5 | 36.1 |

As a test, six supercells were drawn from the harmonic phonons' own distribution of displacements, with zero-point motion. This is the rms force that the harmonic constants miss in them, as a share of the whole, at the first of 100, 300 and 600 K where it passes 40%. The test's supercell is smaller than the phonons', and has harmonic constants of its own. A large share need not shift an element's mean frequency much.

| T (K) | All atoms of S7 | Li | Cl | Cr | Cu | Ga |
| --- | --- | --- | --- | --- | --- | --- |
| 100 | 25% | 48% | 25% | 18% | 34% | 16% |
| 300 | 57% | 58% | 56% | 28% | 86% | 28% |

No bar covers anharmonicity beyond the quasi-harmonic level or the functional's error. For these phonons DFT's structure of S7 was relaxed afresh in the learned potential, which changed it by 1.5% in volume and up to 0.42 Å in an atom's place. The phonons are those of the result, which can differ from the search's structure too. The potential has no spins, so magnetic order, its heat capacity and its coupling to the lattice are left out. In S7 57% of the rms force at 300 K isn't harmonic, so its values at that temperature and above are rough. For Li in S7 48% of the rms force isn't harmonic at 100 K, so that element's motion is rough from there. No separate long-range electric term is added to the phonons, so the splitting of longitudinal from transverse optical modes is missing at Γ and rough near it. Values above room temperature assume that the phase survives.

## Thermal conductivity of the lattice of polymorph S7

The phonons here are calculated in the learned interatomic potential that was used for the structure search.

Phonons carry heat in two ways. Each mode travels as a particle until it is scattered, which gives κ = Σ c·v·v·τ/V from its heat capacity c, group velocity v and lifetime τ. Where branches lie closer together than their widths, heat also passes between them like a wave. That second part, the coherence, comes from the terms of the Green–Kubo formula that join two different branches at one wave vector, each weighted by a Lorentzian of their difference in frequency with the sum of their widths. It is negligible in simple crystals, but its share grows with temperature, and it can dominate in large or soft cells. Both need the modes' widths, and so the cubic part of the energy.

### Polymorph S7

The structure (20 atoms in the primitive cell) is at rest in the potential, and its harmonic constants come from a supercell of 1960 atoms.

#### How anharmonic it is

Six supercells were drawn at each temperature from the harmonic phonons' own distribution of displacements, with zero-point motion and without modes under 0.3 THz. The measure is the rms of the force that the harmonic constants miss, over the rms of the whole force. The test's supercell is smaller than the phonons', and has harmonic constants of its own. Perturbation theory is taken here to be rough where that passes 0.4.

| T (K) | All atoms | Li | Cl | Cr | Cu | Ga |
| --- | --- | --- | --- | --- | --- | --- |
| 100 | 0.246 | 0.476 | 0.251 | 0.178 | 0.338 | 0.160 |
| 300 | 0.575 | 0.577 | 0.563 | 0.283 | 0.859 | 0.277 |
| 600 | 0.544 | 0.728 | 0.534 | 0.393 | 0.733 | 0.349 |

#### Third-order force constants

Each atom of the primitive cell was moved by ±0.03 Å along each axis, together with each atom within 6.24 Å of it, in a supercell of 140 atoms. That took 32,256 supercells. From the force F on a third atom, Φ = −[F(+,+) − F(+,−) − F(−,+) + F(−,−)]/(4h²), where h is the step. The constants were kept for the 19,616 ordered sets of three atoms, the first in the primitive cell, that all lie within that range of one another. They should not depend on the order of the three, and averaging over the orders changed them by 1.04%. They should also sum to zero over any one atom, since moving the whole crystal costs nothing. The cut-off breaks that rule slightly, and restoring it changed them by 0.67%.

#### Widths

A mode decays into two others, or merges with one, at a rate given by the golden rule, and its width is that rate over 2π. The sum runs over a mesh of 324 wave vectors, of which 163 are distinct, with tetrahedra for the conservation of energy. Natural isotopes add a width that doesn't depend on temperature. Widths here are full widths in THz, and a lifetime is τ = 1/(2π × width). These are the optical modes at Γ. The rule fails for a mode that is wider than its frequency, and overstates the isotopes' width in a flat branch. No separate long-range electric term is added to the phonons, so the splitting of longitudinal from transverse optical modes is missing at Γ and rough near it.

| Mode | THz | Width at 100 K | 300 K | 600 K | From isotopes | Lifetime at 300 K (ps) |
| --- | --- | --- | --- | --- | --- | --- |
| 4 | 0.69 | 0.0103 | 0.0341 | 0.0690 | 0.0000 | 4.67 |
| 5 | 1.00 | 0.0120 | 0.0411 | 0.0836 | 0.0001 | 3.86 |
| 6 | 1.09 | 0.0254 | 0.0842 | 0.1703 | 0.0001 | 1.89 |
| 7 | 1.22 | 0.0148 | 0.0546 | 0.1121 | 0.0001 | 2.91 |
| 8 | 1.34 | 0.0190 | 0.0854 | 0.1790 | 0.0001 | 1.86 |
| 9 | 1.68 | 0.0099 | 0.0349 | 0.0711 | 0.0010 | 4.43 |
| 10 | 1.95 | 0.0169 | 0.0643 | 0.1325 | 0.0008 | 2.44 |
| 11 | 2.02 | 0.0208 | 0.0729 | 0.1487 | 0.0021 | 2.12 |
| 12 | 2.14 | 0.0198 | 0.0727 | 0.1491 | 0.0018 | 2.14 |
| 13 | 2.39 | 0.0265 | 0.1013 | 0.2092 | 0.0009 | 1.56 |
| 14 | 2.49 | 0.0407 | 0.1298 | 0.2617 | 0.0007 | 1.22 |
| 15 | 2.65 | 0.0366 | 0.1233 | 0.2506 | 0.0035 | 1.26 |
| 16 | 2.72 | 0.0480 | 0.1561 | 0.3159 | 0.0021 | 1.01 |
| 17 | 3.07 | 0.0389 | 0.1328 | 0.2702 | 0.0029 | 1.17 |
| 18 | 3.13 | 0.0364 | 0.1220 | 0.2480 | 0.0018 | 1.29 |
| 19 | 3.26 | 0.0381 | 0.1261 | 0.2555 | 0.0040 | 1.22 |
| 20 | 3.33 | 0.0319 | 0.1075 | 0.2185 | 0.0023 | 1.45 |
| 21 | 3.38 | 0.0291 | 0.1040 | 0.2128 | 0.0036 | 1.48 |
| 22 | 3.56 | 0.0400 | 0.1453 | 0.2978 | 0.0013 | 1.09 |
| 23 | 3.63 | 0.0407 | 0.1464 | 0.2996 | 0.0032 | 1.06 |
| 24 | 3.76 | 0.0535 | 0.2034 | 0.4191 | 0.0056 | 0.762 |
| 25 | 3.90 | 0.0432 | 0.1589 | 0.3256 | 0.0017 | 0.991 |
| 26 | 4.09 | 0.0333 | 0.1162 | 0.2371 | 0.0026 | 1.34 |
| 27 | 4.29 | 0.0427 | 0.1451 | 0.2951 | 0.0019 | 1.08 |
| 28 | 4.37 | 0.0363 | 0.1256 | 0.2561 | 0.0099 | 1.18 |
| 29 | 4.51 | 0.0359 | 0.1264 | 0.2583 | 0.0043 | 1.22 |
| 30 | 4.69 | 0.0537 | 0.1755 | 0.3551 | 0.0342 | 0.759 |
| 31 | 4.78 | 0.0513 | 0.1744 | 0.3547 | 0.0133 | 0.848 |
| 32 | 5.14 | 0.0543 | 0.1782 | 0.3609 | 0.0260 | 0.779 |
| 33 | 5.49 | 0.1703 | 0.5685 | 1.1531 | 0.0294 | 0.266 |
| 34 | 5.80 | 0.1135 | 0.3707 | 0.7498 | 0.0149 | 0.413 |
| 35 | 5.92 | 0.2297 | 0.7259 | 1.4641 | 0.0532 | 0.204 |
| 36 | 5.97 | 0.1339 | 0.4358 | 0.8802 | 0.0224 | 0.347 |
| 37 | 6.07 | 0.1503 | 0.4838 | 0.9772 | 0.0134 | 0.320 |
| 38 | 6.16 | 0.1561 | 0.4893 | 0.9857 | 0.0135 | 0.317 |
| 39 | 6.38 | 0.1598 | 0.5049 | 1.0181 | 0.0200 | 0.303 |
| 40 | 6.97 | 0.2670 | 0.7469 | 1.4834 | 0.0385 | 0.203 |
| 41 | 6.99 | 0.2844 | 0.8292 | 1.6565 | 0.0313 | 0.185 |
| 42 | 7.19 | 0.1125 | 0.3347 | 0.6706 | 0.0183 | 0.451 |
| 43 | 7.28 | 0.1688 | 0.4879 | 0.9734 | 0.0192 | 0.314 |
| 44 | 7.38 | 0.1487 | 0.4159 | 0.8265 | 0.0244 | 0.361 |
| 45 | 7.52 | 0.0783 | 0.2189 | 0.4351 | 0.0090 | 0.698 |
| 46 | 7.84 | 0.2206 | 0.6065 | 1.2029 | 0.0190 | 0.254 |
| 47 | 8.04 | 0.1753 | 0.4848 | 0.9624 | 0.0633 | 0.290 |
| 48 | 8.09 | 0.2408 | 0.6830 | 1.3609 | 0.0475 | 0.218 |
| 49 | 8.43 | 0.2173 | 0.5706 | 1.1253 | 0.0000 | 0.279 |
| 50 | 8.75 | 0.1548 | 0.4127 | 0.8152 | 0.0354 | 0.355 |
| 51 | 9.02 | 0.1243 | 0.3183 | 0.6256 | 0.0171 | 0.474 |
| 52 | 9.26 | 0.0638 | 0.1708 | 0.3378 | 0.0381 | 0.762 |
| 53 | 9.36 | 0.1051 | 0.2715 | 0.5342 | 0.0194 | 0.547 |
| 54 | 9.53 | 0.1095 | 0.2700 | 0.5278 | 0.0067 | 0.575 |
| 55 | 9.67 | 0.0832 | 0.2001 | 0.3898 | 0.0237 | 0.711 |
| 56 | 9.83 | 0.4494 | 1.0870 | 2.1188 | 0.0226 | 0.143 |
| 57 | 9.87 | 0.0781 | 0.1941 | 0.3798 | 0.0538 | 0.642 |
| 58 | 10.01 | 0.0604 | 0.1515 | 0.2969 | 0.0789 | 0.691 |
| 59 | 10.38 | 0.1642 | 0.3891 | 0.7560 | 0.0052 | 0.404 |
| 60 | 11.40 | 0.1232 | 0.2817 | 0.5442 | 0.1598 | 0.360 |

Over the whole mesh at 300 K, with the branches numbered by frequency and the means weighted by heat capacity:

| Branch | Mean THz | Heat capacity (kJ/(m³ K)) | Mean speed (km/s) | Mean width (THz) | Particle conductivity (mW/(m K)) |
| --- | --- | --- | --- | --- | --- |
| 1 | 0.83 | 30.3 | 0.471 | 0.1197 | 70.9 |
| 2 | 1.09 | 30.3 | 0.918 | 0.0521 | 95.3 |
| 3 | 1.20 | 30.3 | 0.899 | 0.0552 | 57.3 |
| 4 | 1.31 | 30.4 | 0.786 | 0.0453 | 39.3 |
| 5 | 1.44 | 30.3 | 0.620 | 0.0520 | 26.9 |
| 6 | 1.54 | 30.3 | 0.575 | 0.0562 | 18.9 |
| 7 | 1.64 | 30.3 | 0.534 | 0.0636 | 12.5 |
| 8 | 1.74 | 30.3 | 0.556 | 0.1898 | 8.6 |
| 9 | 1.87 | 30.2 | 0.467 | 0.1321 | 4.2 |
| 10 | 2.02 | 30.2 | 0.350 | 0.0725 | 3.2 |
| 11 | 2.12 | 30.2 | 0.369 | 0.0735 | 3.5 |
| 12 | 2.23 | 30.1 | 0.367 | 0.0774 | 3.3 |
| 13 | 2.32 | 30.1 | 0.418 | 0.0785 | 4.3 |
| 14 | 2.43 | 30.1 | 0.359 | 0.0918 | 3.0 |
| 15 | 2.55 | 30.0 | 0.397 | 0.1126 | 2.9 |
| 16 | 2.67 | 30.0 | 0.360 | 0.1071 | 2.7 |
| 17 | 2.84 | 29.9 | 0.403 | 0.1154 | 2.8 |
| 18 | 2.95 | 29.9 | 0.402 | 0.1080 | 3.7 |
| 19 | 3.10 | 29.9 | 0.512 | 0.0995 | 5.0 |
| 20 | 3.28 | 29.8 | 0.283 | 0.1136 | 1.3 |
| 21 | 3.38 | 29.7 | 0.287 | 0.1241 | 1.3 |
| 22 | 3.48 | 29.7 | 0.288 | 0.1258 | 1.2 |
| 23 | 3.59 | 29.6 | 0.279 | 0.1357 | 1.3 |
| 24 | 3.68 | 29.6 | 0.253 | 0.1335 | 1.0 |
| 25 | 3.86 | 29.5 | 0.339 | 0.1275 | 1.7 |
| 26 | 4.01 | 29.4 | 0.575 | 0.1749 | 3.5 |
| 27 | 4.16 | 29.4 | 0.454 | 0.1722 | 2.3 |
| 28 | 4.41 | 29.2 | 0.396 | 0.2134 | 1.5 |
| 29 | 4.60 | 29.1 | 0.330 | 0.2241 | 1.0 |
| 30 | 4.70 | 29.1 | 0.272 | 0.2078 | 0.8 |
| 31 | 4.84 | 29.0 | 0.266 | 0.2065 | 0.8 |
| 32 | 5.12 | 28.8 | 0.357 | 0.2566 | 1.0 |
| 33 | 5.35 | 28.7 | 0.396 | 0.3177 | 1.3 |
| 34 | 5.83 | 28.4 | 0.225 | 0.6034 | 0.2 |
| 35 | 5.95 | 28.3 | 0.206 | 0.6629 | 0.1 |
| 36 | 6.08 | 28.2 | 0.326 | 0.5790 | 0.4 |
| 37 | 6.19 | 28.1 | 0.318 | 0.5453 | 0.3 |
| 38 | 6.33 | 28.0 | 0.292 | 0.5108 | 0.3 |
| 39 | 6.50 | 27.9 | 0.475 | 0.5842 | 0.9 |
| 40 | 6.82 | 27.6 | 0.374 | 0.3490 | 0.8 |
| 41 | 6.96 | 27.5 | 0.547 | 0.5148 | 1.1 |
| 42 | 7.13 | 27.4 | 0.492 | 0.4828 | 1.0 |
| 43 | 7.26 | 27.3 | 0.449 | 0.5023 | 0.7 |
| 44 | 7.40 | 27.1 | 0.240 | 0.4921 | 0.2 |
| 45 | 7.59 | 27.0 | 0.423 | 0.5768 | 0.6 |
| 46 | 7.92 | 26.7 | 0.260 | 0.5178 | 0.2 |
| 47 | 8.01 | 26.6 | 0.224 | 0.5164 | 0.2 |
| 48 | 8.15 | 26.5 | 0.211 | 1.0837 | 0.1 |
| 49 | 8.40 | 26.3 | 0.092 | 0.6370 | 0.0 |
| 50 | 8.71 | 26.0 | 0.409 | 0.7249 | 0.5 |
| 51 | 9.02 | 25.7 | 0.395 | 0.3379 | 0.8 |
| 52 | 9.19 | 25.5 | 0.280 | 0.2769 | 0.5 |
| 53 | 9.43 | 25.3 | 0.357 | 0.2682 | 0.8 |
| 54 | 9.63 | 25.1 | 0.311 | 0.3571 | 0.5 |
| 55 | 9.81 | 24.9 | 0.411 | 0.3530 | 0.7 |
| 56 | 9.96 | 24.8 | 0.307 | 0.3691 | 0.4 |
| 57 | 10.09 | 24.6 | 0.337 | 0.3365 | 0.5 |
| 58 | 10.27 | 24.4 | 0.467 | 0.3864 | 1.0 |
| 59 | 10.58 | 24.1 | 0.442 | 0.3190 | 1.1 |
| 60 | 11.39 | 23.3 | 0.057 | 0.5483 | 0.0 |

The heat capacity comes to 1.70 MJ/(m³ K), and the last column to 0.403 W/(m K). The mean mode moves at 0.40 km/s and has a width of 0.28 THz, against a mean spacing between branches of 11.41/60 = 0.19 THz. Weighted by the particle conductivity, the median speed is 1.56 km/s, the median lifetime 4.8 ps and the median mean free path 8.5 nm.

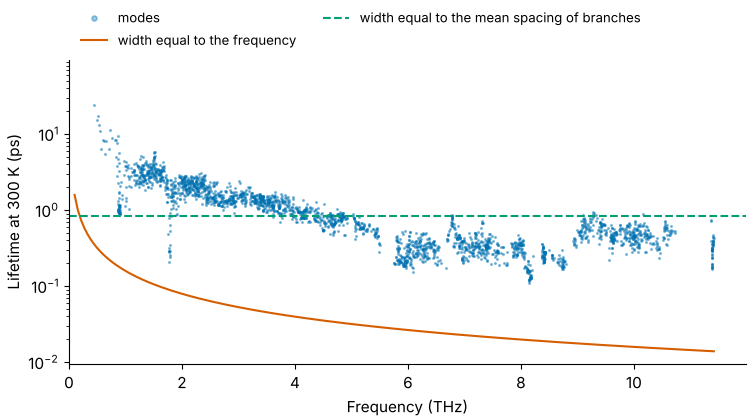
The lifetimes at 300 K of 2,500 modes of S7, picked at random from the mesh's distinct wave vectors. Modes below the dashed line overlap their neighbours, as do some above it where branches crowd. Below the solid line a mode would hardly oscillate, and none of those drawn lies there.

#### The conductivity

Conductivities are in W/(m K). x, y and z are the Cartesian axes in which the conventional cell's unit vectors are a = (1.000, 0.000, 0.019), b = (−0.478, 0.878, −0.015), c = (−0.027, −0.229, 0.973).

| T (K) | xx | yy | zz | yz | xz | xy | Mean as particles | Mean between branches | Mean in total | Width ÷ frequency, capped at 100%, mean by heat capacity |
| --- | --- | --- | --- | --- | --- | --- | --- | --- | --- | --- |
| 50 | 4.782 | 4.136 | 1.613 | 0.053 | −0.098 | −0.280 | 3.485 | 0.025 | 3.510 | 0.6% |
| 100 | 1.979 | 1.714 | 0.711 | 0.007 | −0.039 | −0.132 | 1.378 | 0.090 | 1.468 | 1.6% |
| 150 | 1.323 | 1.148 | 0.509 | −0.003 | −0.025 | −0.096 | 0.849 | 0.144 | 0.993 | 2.5% |
| 200 | 1.050 | 0.912 | 0.432 | −0.009 | −0.021 | −0.081 | 0.617 | 0.181 | 0.798 | 3.4% |
| 300 | 0.808 | 0.704 | 0.374 | −0.015 | −0.017 | −0.067 | 0.403 | 0.226 | 0.629 | 5.1% |
| 400 | 0.698 | 0.609 | 0.352 | −0.020 | −0.016 | −0.060 | 0.300 | 0.253 | 0.553 | 6.8% |
| 500 | 0.634 | 0.555 | 0.343 | −0.022 | −0.016 | −0.056 | 0.239 | 0.272 | 0.511 | 8.5% |
| 600 | 0.594 | 0.520 | 0.339 | −0.025 | −0.017 | −0.053 | 0.199 | 0.286 | 0.485 | 10.2% |
| 750 | 0.556 | 0.487 | 0.337 | −0.027 | −0.017 | −0.050 | 0.159 | 0.301 | 0.460 | 12.8% |
| 900 | 0.532 | 0.466 | 0.337 | −0.029 | −0.017 | −0.049 | 0.132 | 0.313 | 0.445 | 15.3% |

At 300 K the principal values are 0.372, 0.673 and 0.841, and the terms between branches give 36% of the mean. From 300 to 600 K the mean goes as T to the power −0.38, where particles with a classical heat capacity would give −1. The value at 50 K hangs on few modes, and is the least sure.

With the heat capacity C, the mean conductivity gives the diffusivity κ/C, which sets how fast a change of temperature spreads, and the effusivity √(κC), which sets how much heat a surface takes up.

| T (K) | κ (W/(m K)) | C (MJ/(m³ K)) | Diffusivity (mm²/s) | Effusivity (W √s/(m² K)) |
| --- | --- | --- | --- | --- |
| 100 | 1.47 | 1.12 | 1.32 | 1280 |
| 300 | 0.629 | 1.70 | 0.371 | 1030 |
| 600 | 0.485 | 1.79 | 0.270 | 930 |

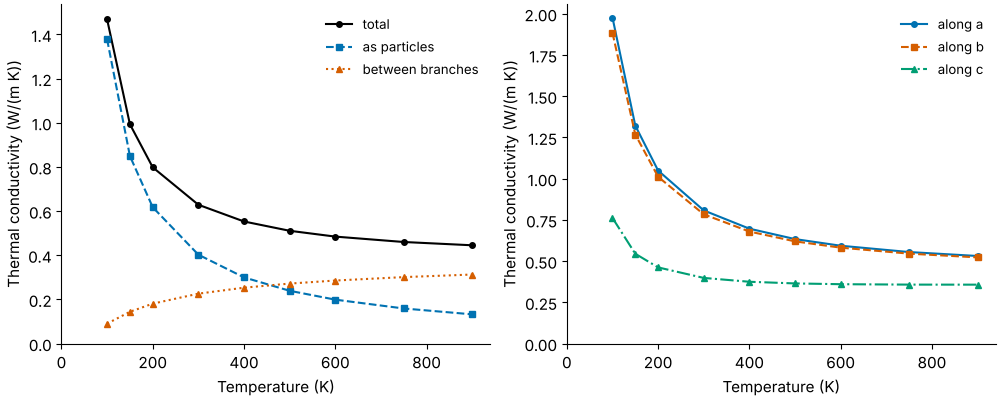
The lattice's thermal conductivity of S7, from the first run (on a mesh, with Lorentzian lines), as the mean over directions with its two parts (left), and in total along the conventional cell's axes (right).

#### Which phonons carry it

| Frequency (THz) | Particle conductivity at 300 K (mW/(m K)) |
| --- | --- |
| 0.00 to 0.57 | 80.7 |
| 0.57 to 1.14 | 146.3 |
| 1.14 to 1.71 | 99.9 |
| 1.71 to 2.28 | 17.8 |
| 2.28 to 2.85 | 13.4 |
| 2.85 to 3.43 | 12.9 |
| 3.43 to 4.00 | 6.7 |
| 4.00 to 4.57 | 6.1 |
| 4.57 to 5.14 | 3.2 |
| 5.14 to 5.71 | 1.5 |
| 5.71 to 6.28 | 1.1 |
| 6.28 to 6.85 | 1.7 |
| 6.85 to 7.42 | 3.1 |
| 7.42 to 7.99 | 1.0 |
| 7.99 to 8.56 | 0.3 |
| 8.56 to 9.13 | 1.3 |
| 9.13 to 9.70 | 1.8 |
| 9.70 to 10.28 | 2.3 |
| 10.28 to 10.85 | 1.5 |
| 10.85 to 11.42 | 0.0 |

| Mean free path up to (nm) | Share of the particle conductivity |
| --- | --- |
| 0.12 | 0.5% |
| 0.24 | 2.5% |
| 0.48 | 6.2% |
| 0.96 | 13.6% |
| 1.9 | 22.3% |
| 3.9 | 32.6% |
| 7.7 | 47.7% |
| 15 | 64.5% |
| 31 | 82.4% |

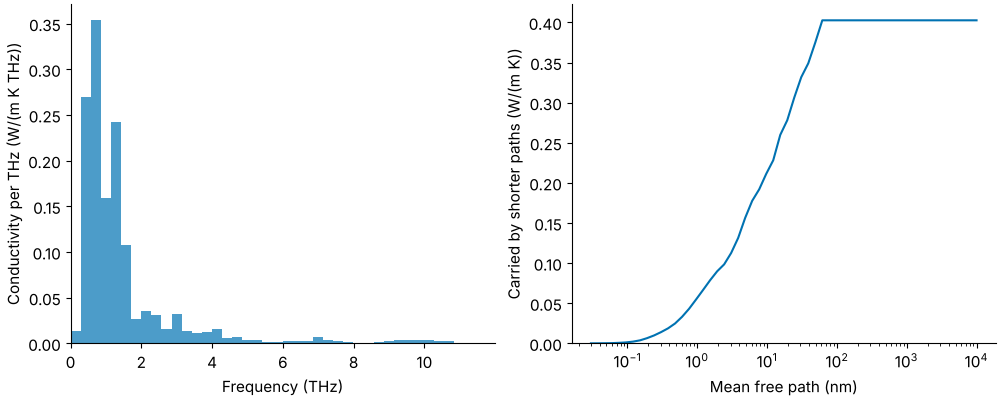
Which phonons of S7 carry the particle part of the conductivity at 300 K, by frequency (left) and accumulated over mean free path (right). Half of it comes from under 1.0 THz, and half from paths shorter than 8.5 nm.

Walls a distance L apart add a rate of about v/L to each mode. This is the mean conductivity with them, taking the terms between branches as unchanged, beside that of an isotopically pure crystal.

| T (K) | Large crystal | L = 10 nm | L = 30 nm | L = 100 nm | L = 1,000 nm | No isotopes |
| --- | --- | --- | --- | --- | --- | --- |
| 100 | 1.47 | 0.510 | 0.759 | 1.05 | 1.39 | 1.50 |
| 300 | 0.629 | 0.448 | 0.522 | 0.582 | 0.623 | 0.632 |
| 600 | 0.485 | 0.421 | 0.452 | 0.472 | 0.483 | 0.485 |

#### Convergence

At 300 K, as means over directions in W/(m K):

| Run | Wave vectors | Range of the constants (Å) | As particles | Between branches | Total |
| --- | --- | --- | --- | --- | --- |
| Main | 324 | 6.24 | 0.403 | 0.226 | 0.629 |
| Coarser mesh | 147 | 6.24 | 0.341 | 0.227 | 0.568 |
| Coarser mesh and shorter range | 147 | 5.12 | 0.317 | 0.229 | 0.545 |

The runs' differences give an error bar on the mean at 300 K. Where the finer mesh gives more, what a mesh misses is taken to go as its spacing.

| Source | Arithmetic | Change (W/(m K)) |
| --- | --- | --- |
| Mesh, carried on to an endless one | (0.629 − 0.568)/(∛(324/147) − 1) | 0.202 |
| Range of the constants | 0.545 − 0.568 | −0.023 |

The root of the sum of their squares is 0.203 W/(m K).

A finite mesh misses the longest sound waves, and relaxation times treat collisions that keep the crystal momentum as if they resisted the flow. Both tend to make the value too low, and leaving out four-phonon scattering and defects makes it too high.

### The polymorph's values

At 300 K the mean is 0.63 ± 0.20 W/(m K). That bar is the mean's alone, and covers the mesh and the range of the third-order constants, but those constants weren't tested against DFT for S7. It doesn't cover the harmonic supercell's size, four-phonon scattering, the shift of frequencies with temperature or defects, which may matter more.

At 300 K S7 conducts 0.808, 0.784 and 0.398 W/(m K) along its conventional axes a, b and c. Half of its particle part comes from mean free paths under 8.5 nm, and grains of 30 nm would bring the mean down to 0.522 W/(m K).

For these phonons DFT's structure of S7 was relaxed afresh in the learned potential, which changed it by 1.5% in volume and up to 0.42 Å in an atom's place. The phonons are those of the result, which can differ from the search's structure too. The potential has no spins, so magnetic order, its heat capacity and its coupling to the lattice are left out. In S7 57% of the rms force at 300 K isn't harmonic, so its values at that temperature and above are rough. For Li in S7 48% of the rms force isn't harmonic at 100 K, so that element's motion is rough from there. No separate long-range electric term is added to the phonons, so the splitting of longitudinal from transverse optical modes is missing at Γ and rough near it. The values are for a perfect crystal, and assume that the phase survives at each temperature.



## Inelastic neutron scattering of polymorph S7

The phonons here are calculated in the learned interatomic potential that was used for the structure search.

A neutron that creates a phonon loses that phonon's energy, so the scattering at each momentum transfer Q maps the spectrum. For one mode of angular frequency ω and eigenvector e, the strength is |Σ b·exp(−Q·U·Q/2)·(Q·e)/√m|²·(n + 1)·ħ/(2ω). Σ runs over the primitive cell's N atoms, b is the natural element's coherent scattering length in pymatgen's table, U the atom's mean square displacement, m its mass and n the mode's occupation. The dynamical matrix is taken at Q with the atoms' positions in its phases, so e already holds the phase factor through which the atoms interfere. S(Q, E) is the sum of the strengths in an energy bin, averaged over the directions of Q, and divided by N and by the bin's width. Modes under 0.1 THz are left out.

### Polymorph S7

The phonons are the learned potential's, from a supercell of 1960 atoms. In each of 40 shells of Q, 0.25 1/Å thick, 100 vectors were drawn at random. The table gives S(Q, E) in thousandths of fm² per meV and atom, averaged over ranges of Q in 1/Å. Empty rows are skipped. Below the optical modes the scattering comes from few of the vectors, and is the least sure. Warming fills the low modes, but its thermal factor also weakens every one-phonon line, so the warm spectrum can lie under the cold one at high energies.

| Energy (meV) | 20 K, Q 0 to 2 | 20 K, Q 2 to 4 | 20 K, Q 4 to 6 | 20 K, Q 6 to 8 | 20 K, Q 8 to 10 | 300 K, Q 2 to 10 |
| --- | --- | --- | --- | --- | --- | --- |
| 0.0 to 1.2 | 0.6 | 3.7 | 45.6 | 108.6 | 147.9 | 314.6 |
| 1.2 to 2.5 | 2.7 | 44.3 | 165.4 | 172.7 | 295.4 | 655.3 |
| 2.5 to 3.7 | 9.4 | 133.2 | 238.8 | 445.0 | 591.6 | 763.7 |
| 3.7 to 4.9 | 14.4 | 152.7 | 289.9 | 550.0 | 750.7 | 826.1 |
| 4.9 to 6.1 | 15.7 | 196.4 | 386.6 | 665.6 | 1113.3 | 984.7 |
| 6.1 to 7.4 | 19.5 | 201.5 | 416.9 | 796.9 | 1180.7 | 910.8 |
| 7.4 to 8.6 | 14.5 | 151.1 | 345.3 | 617.2 | 901.5 | 672.2 |
| 8.6 to 9.8 | 20.0 | 175.7 | 403.1 | 741.4 | 1014.8 | 689.3 |
| 9.8 to 11.0 | 14.5 | 119.0 | 281.9 | 498.3 | 762.2 | 433.8 |
| 11.0 to 12.3 | 12.0 | 90.9 | 223.8 | 374.6 | 570.1 | 306.1 |
| 12.3 to 13.5 | 8.1 | 69.5 | 159.8 | 289.8 | 396.5 | 220.6 |
| 13.5 to 14.7 | 11.5 | 97.4 | 236.5 | 431.1 | 606.0 | 303.2 |
| 14.7 to 16.0 | 9.7 | 70.0 | 185.4 | 314.9 | 483.6 | 234.9 |
| 16.0 to 17.2 | 7.0 | 48.6 | 123.8 | 221.8 | 316.6 | 148.8 |
| 17.2 to 18.4 | 5.6 | 40.5 | 99.9 | 186.1 | 257.3 | 125.1 |
| 18.4 to 19.6 | 7.6 | 55.3 | 142.3 | 242.9 | 347.5 | 172.2 |
| 19.6 to 20.9 | 5.5 | 37.8 | 99.3 | 165.9 | 245.6 | 115.4 |
| 20.9 to 22.1 | 5.0 | 29.5 | 77.5 | 140.3 | 223.9 | 94.5 |
| 22.1 to 23.3 | 2.5 | 11.2 | 33.3 | 61.6 | 80.9 | 36.9 |
| 23.3 to 24.5 | 2.3 | 25.7 | 62.1 | 101.3 | 153.9 | 62.8 |
| 24.5 to 25.8 | 6.6 | 47.0 | 125.6 | 215.8 | 306.4 | 113.9 |
| 25.8 to 27.0 | 5.3 | 37.5 | 97.0 | 179.0 | 248.7 | 96.3 |
| 27.0 to 28.2 | 2.3 | 14.2 | 38.5 | 65.7 | 89.9 | 29.0 |
| 28.2 to 29.5 | 4.8 | 30.2 | 78.4 | 131.3 | 196.4 | 64.4 |
| 29.5 to 30.7 | 6.0 | 31.6 | 84.7 | 156.3 | 201.2 | 65.9 |
| 30.7 to 31.9 | 2.5 | 16.4 | 39.8 | 68.4 | 95.5 | 32.8 |
| 31.9 to 33.1 | 4.3 | 22.8 | 61.9 | 111.2 | 160.9 | 58.8 |
| 33.1 to 34.4 | 2.9 | 18.5 | 44.0 | 73.9 | 112.9 | 39.2 |
| 34.4 to 35.6 | 2.9 | 14.4 | 38.6 | 62.9 | 94.8 | 32.5 |
| 35.6 to 36.8 | 1.4 | 9.2 | 25.2 | 39.8 | 55.7 | 19.0 |
| 36.8 to 38.0 | 4.1 | 16.6 | 51.7 | 86.3 | 130.1 | 40.1 |
| 38.0 to 39.3 | 2.6 | 11.1 | 37.1 | 59.8 | 83.4 | 27.0 |
| 39.3 to 40.5 | 3.3 | 11.6 | 38.6 | 65.0 | 95.0 | 29.6 |
| 40.5 to 41.7 | 4.8 | 17.7 | 58.9 | 97.2 | 135.0 | 40.5 |
| 41.7 to 43.0 | 2.6 | 11.2 | 34.4 | 61.0 | 77.8 | 24.4 |
| 43.0 to 44.2 | 2.5 | 9.5 | 29.9 | 50.7 | 68.4 | 19.3 |
| 44.2 to 45.4 | 0.2 | 0.4 | 0.9 | 2.6 | 4.1 | 0.9 |
| 46.6 to 47.9 | 2.0 | 8.8 | 23.4 | 44.1 | 60.0 | 16.4 |

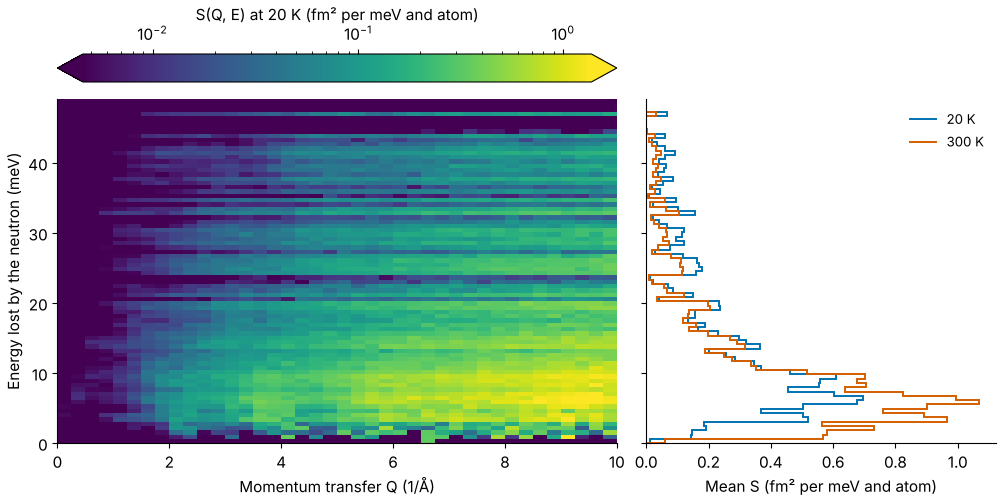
The coherent one-phonon scattering by a powder of S7 at 20 K (left, on a logarithmic scale), and its mean over Q from 2 to 10 1/Å at two temperatures (right). The speckle comes from sampling 100 vectors in each shell of Q.

These are the peaks of the mean spectrum at 20 K. A peak is a bin, 0.61 meV wide, that stands over three combined standard errors above the dip between it and any higher one. The search starts after the first bin that lies wholly above 0.1 THz, and at most the ten highest are listed.

| Energy (meV) | THz | S (fm² per meV and atom) | Standard error of S over ten batches of directions |
| --- | --- | --- | --- |
| 3.4 | 0.82 | 0.5195 | ±0.0235 |
| 6.4 | 1.56 | 0.6950 | ±0.0131 |
| 9.5 | 2.30 | 0.6106 | ±0.0114 |
| 13.8 | 3.34 | 0.3654 | ±0.0064 |
| 16.9 | 4.08 | 0.1893 | ±0.0051 |
| 19.3 | 4.67 | 0.2374 | ±0.0043 |
| 21.2 | 5.12 | 0.1495 | ±0.0045 |
| 24.9 | 6.01 | 0.1793 | ±0.0032 |
| 28.5 | 6.90 | 0.1222 | ±0.0022 |
| 32.8 | 7.94 | 0.1580 | ±0.0027 |

### Limits

As a test, six supercells were drawn from the harmonic phonons' own distribution of displacements, with zero-point motion. This is the rms force that the harmonic constants miss in them, as a share of the whole, at the first of 100, 300 and 600 K where it passes 40%. The test's supercell is smaller than the phonons', and has harmonic constants of its own. A large share need not shift an element's mean frequency much.

| T (K) | All atoms of S7 | Li | Cl | Cr | Cu | Ga |
| --- | --- | --- | --- | --- | --- | --- |
| 100 | 25% | 48% | 25% | 18% | 34% | 16% |
| 300 | 57% | 58% | 56% | 28% | 86% | 28% |

The bars cover the sampling alone. Incoherent scattering, absorption, scattering by several phonons and the modes' widths are left out, as is which Q and E an instrument can reach. For these phonons DFT's structure of S7 was relaxed afresh in the learned potential, which changed it by 1.5% in volume and up to 0.42 Å in an atom's place. The phonons are those of the result, which can differ from the search's structure too. In S7 57% of the rms force at 300 K isn't harmonic, so its values at that temperature and above are rough. For Li in S7 48% of the rms force isn't harmonic at 100 K, so that element's motion is rough from there. No separate long-range electric term is added to the phonons, so the splitting of longitudinal from transverse optical modes is missing at Γ and rough near it. The potential has no spins, and magnetic scattering is left out.

## Powder patterns and thermal motion of polymorph S7

DFT here is VASP in r²SCAN+rVV10.

The phonons here are calculated in the learned interatomic potential that was used for the structure search.

A powder pattern is how a laboratory would recognise the phase. The lines' places follow from the cell by Bragg's law, λ = 2d sin θ, and their strengths from the structure factor F = Σ f·exp(−2π² g·U·g)·exp(2πi g·r), summed over the atoms. Here g is the reciprocal vector of length 1/d, r an atom's place, U its tensor of mean square displacements, and f its scattering strength. For X-rays f starts at the atomic number and falls with sin θ/λ, and for neutrons it's a fixed length, which doesn't grow with the atomic number. Both come from standard tables for neutral, natural atoms. The wavelength is set to λ = 1.5406 Å (copper Kα₁) throughout.

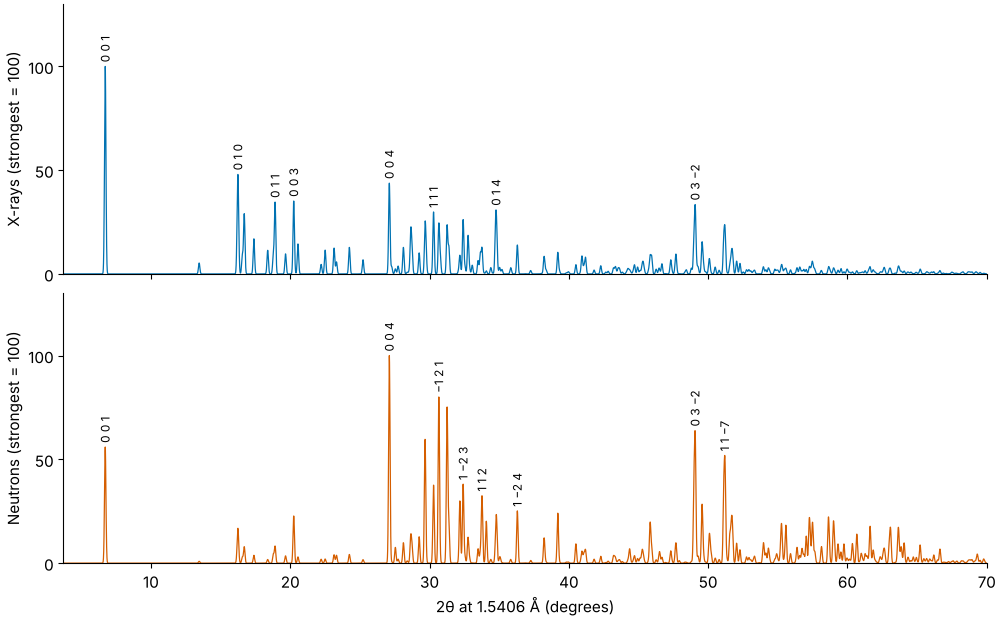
The calculated powder pattern of S7, for X-rays (top) and neutrons (bottom). Lines are given a full width of 0.12°, and some strong peaks are labelled, in the conventional cell of S7, by the reflection that adds the most at their top.

### Polymorph S7

DFT's static cell, in P1, has a = 6.198, b = 6.261 and c = 13.367 Å, with α = 100.2°, β = 92.0° and γ = 118.0°. The thermal strain comes from the learned potential's phonons in twelve strained cells. To first order it is the elastic compliance times Σ E·γ/V, where E is a mode's energy with its zero-point part, γ its Grüneisen tensor and V the volume. At 300 K that gives 0.54%, 0.65% and 0.75% along a, b and c. The cell then has a = 6.232, b = 6.302 and c = 13.468 Å, with α = 99.9°, β = 92.1° and γ = 117.8°, which is 2.3% larger in volume. The fractional coordinates are left as DFT's.

#### Thermal motion

An atom of mass m has U = Σ E·e·e*/(m·ω²), averaged over the mesh's wave vectors and summed over the branches, where E is a mode's energy with its zero-point part and e the atom's part of its eigenvector. These come from the learned potential's harmonic phonons, on a mesh of 12×12×6. A finite mesh misses a little of the longest waves' motion. At 300 K the distinct sites have the following, in Å², with B = 8π²U for the mean.

| Element and Wyckoff letter | x | y | z | Least U | Middle | Greatest | Mean U | B |
| --- | --- | --- | --- | --- | --- | --- | --- | --- |
| Li a | 0.1071 | 0.5337 | 0.9975 | 0.0282 | 0.0372 | 0.0426 | 0.0360 | 2.84 |
| Li a | 0.7626 | 0.8809 | 0.9946 | 0.0283 | 0.0365 | 0.0425 | 0.0357 | 2.82 |
| Cl a | 0.6046 | 0.6697 | 0.6555 | 0.0150 | 0.0167 | 0.0224 | 0.0181 | 1.43 |
| Cl a | 0.3961 | 0.5065 | 0.8786 | 0.0145 | 0.0170 | 0.0215 | 0.0177 | 1.40 |
| Cl a | 0.7603 | 0.1507 | 0.8769 | 0.0148 | 0.0164 | 0.0212 | 0.0175 | 1.38 |
| Cl a | 0.2626 | 0.9618 | 0.6563 | 0.0141 | 0.0149 | 0.0237 | 0.0176 | 1.39 |
| Cl a | 0.9567 | 0.2944 | 0.6437 | 0.0149 | 0.0169 | 0.0207 | 0.0175 | 1.38 |
| Cl a | 0.7991 | 0.5936 | 0.0947 | 0.0165 | 0.0202 | 0.0340 | 0.0236 | 1.86 |
| Cl a | 0.0723 | 0.8211 | 0.8731 | 0.0156 | 0.0157 | 0.0349 | 0.0221 | 1.74 |
| Cl a | 0.6269 | 0.8261 | 0.4054 | 0.0166 | 0.0268 | 0.0485 | 0.0306 | 2.42 |
| Cl a | 0.9834 | 0.5207 | 0.4129 | 0.0169 | 0.0242 | 0.0523 | 0.0312 | 2.46 |
| Cl a | 0.1402 | 0.2688 | 0.1078 | 0.0166 | 0.0249 | 0.0351 | 0.0255 | 2.02 |
| Cl a | 0.4748 | 0.9395 | 0.1061 | 0.0170 | 0.0249 | 0.0352 | 0.0257 | 2.03 |
| Cl a | 0.3509 | 0.1929 | 0.4418 | 0.0171 | 0.0237 | 0.0465 | 0.0291 | 2.30 |
| Cr a | 0.0065 | 0.0619 | 0.7629 | 0.0130 | 0.0143 | 0.0195 | 0.0156 | 1.23 |
| Cr a | 0.3391 | 0.7339 | 0.7663 | 0.0129 | 0.0148 | 0.0196 | 0.0158 | 1.25 |
| Cu a | 0.6001 | 0.3069 | 0.6365 | 0.0209 | 0.0279 | 0.0479 | 0.0322 | 2.54 |
| Cu a | 0.9844 | 0.1866 | 0.4592 | 0.0318 | 0.0337 | 0.1101 | 0.0585 | 4.62 |
| Ga a | 0.6134 | 0.4588 | 0.3518 | 0.0155 | 0.0181 | 0.0190 | 0.0175 | 1.38 |
| Ga a | 0.5045 | 0.3118 | 0.1699 | 0.0147 | 0.0180 | 0.0184 | 0.0170 | 1.34 |

| T (K) | Mean U of Li | Mean U of Cl | Mean U of Cr | Mean U of Cu | Mean U of Ga |
| --- | --- | --- | --- | --- | --- |
| 0 | 0.0118 | 0.0039 | 0.0026 | 0.0046 | 0.0023 |
| 100 | 0.0163 | 0.0086 | 0.0058 | 0.0157 | 0.0062 |
| 200 | 0.0254 | 0.0156 | 0.0107 | 0.0304 | 0.0117 |
| 300 | 0.0359 | 0.0230 | 0.0157 | 0.0454 | 0.0173 |
| 400 | 0.0467 | 0.0305 | 0.0208 | 0.0604 | 0.0229 |
| 600 | 0.0689 | 0.0454 | 0.0310 | 0.0905 | 0.0343 |
| 900 | 0.1025 | 0.0680 | 0.0464 | 0.1356 | 0.0513 |

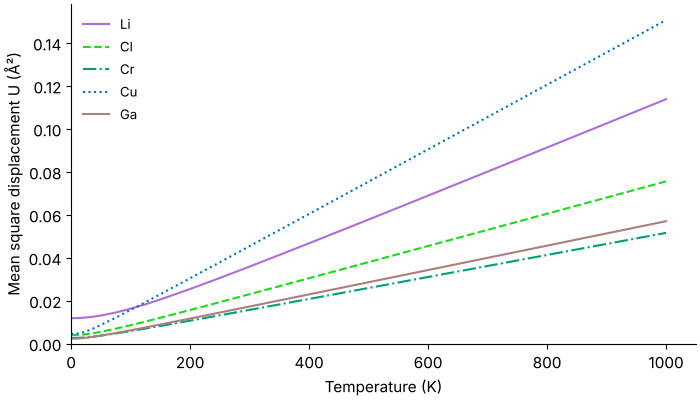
The harmonic mean square displacement along one direction in S7, averaged over directions and over each element's atoms. What remains at 0 K is zero-point motion.

#### The strongest X-ray line, worked through

For 0 0 1, d = 13.1456 Å, so 2θ = 6.72° and sin θ/λ = 0.0380 per Å. Each element's sum is over its atoms in the calculated cell of 20, and holds their phases and thermal factors.

| Element | f (electrons) | Sum, real part | Imaginary part |
| --- | --- | --- | --- |
| Li | 2.82 | 1.991 | −0.050 |
| Cl | 16.71 | 0.183 | −1.311 |
| Cr | 23.60 | 0.183 | −1.987 |
| Cu | 28.67 | −1.606 | −0.502 |
| Ga | 30.59 | −0.114 | 1.675 |

Adding f times each sum gives |F| = 48.6 electrons. The line's strength is |F|² times the number of equivalent reflections, 2, times the Lorentz and polarisation factor (1 + cos²2θ)/(sin²θ·cos θ) = 579.5. Neutrons have the same form without the factor 1 + cos²2θ.

#### Lines

From 2θ = 3.1° to 70°, 242 distinct reflections reach 1% of the strongest for X-rays or for neutrons. These are the 150 strongest. Reflections that overlap are listed apart.

| h k l | d (Å) | 2θ (°) | Equivalents | X-ray F (electrons) | X-ray strength (strongest = 100) | Neutron F (fm) | Neutron strength (strongest = 100) |
| --- | --- | --- | --- | --- | --- | --- | --- |
| 0 0 1 | 13.1456 | 6.72 | 2 | 48.6 | 100.0 | 18.5 | 55.9 |
| 0 0 2 | 6.5728 | 13.46 | 2 | 22.5 | 5.3 | 4.6 | 0.9 |
| 1 0 0 | 5.4631 | 16.21 | 2 | 38.7 | 10.6 | 12.9 | 4.8 |
| 0 1 −1 | 5.4628 | 16.21 | 2 | 40.5 | 11.7 | 9.7 | 2.7 |
| 0 1 0 | 5.4464 | 16.26 | 2 | 66.6 | 31.4 | 20.0 | 11.4 |
| 1 −1 0 | 5.3486 | 16.56 | 2 | 35.7 | 8.7 | 10.2 | 2.9 |
| 1 0 −1 | 5.3050 | 16.70 | 2 | 65.6 | 28.9 | 17.1 | 7.9 |
| 1 −1 1 | 5.0956 | 17.39 | 2 | 52.4 | 16.9 | 12.4 | 3.8 |
| −1 1 1 | 4.8240 | 18.38 | 2 | 39.1 | 8.4 | 7.7 | 1.3 |
| 1 0 1 | 4.8195 | 18.39 | 2 | 23.8 | 3.1 | 4.5 | 0.4 |
| 0 1 −2 | 4.7203 | 18.78 | 2 | 40.4 | 8.6 | 14.0 | 4.2 |
| 0 1 1 | 4.6887 | 18.91 | 2 | 81.2 | 34.2 | 19.6 | 8.1 |
| 1 0 −2 | 4.5114 | 19.66 | 2 | 45.0 | 9.7 | 13.4 | 3.5 |
| 0 0 3 | 4.3819 | 20.25 | 2 | 88.3 | 35.1 | 35.1 | 22.7 |
| 1 −1 2 | 4.3176 | 20.55 | 2 | 57.5 | 14.5 | 12.9 | 3.0 |
| −1 1 2 | 3.9980 | 22.22 | 2 | 35.2 | 4.6 | 11.0 | 1.9 |
| 1 0 2 | 3.9475 | 22.51 | 2 | 56.3 | 11.5 | 11.5 | 2.0 |
| 0 1 −3 | 3.8397 | 23.15 | 2 | 60.4 | 12.4 | 16.8 | 4.0 |
| 0 1 2 | 3.8114 | 23.32 | 2 | 41.5 | 5.8 | 16.4 | 3.8 |
| 1 0 −3 | 3.6684 | 24.24 | 2 | 64.3 | 12.8 | 17.9 | 4.2 |
| 1 −1 3 | 3.5279 | 25.22 | 2 | 48.9 | 6.8 | 11.8 | 1.7 |
| 0 0 4 | 3.2864 | 27.11 | 2 | 133.7 | 43.7 | 97.5 | 100.0 |
| −1 1 3 | 3.2664 | 27.28 | 2 | 38.1 | 3.5 | 7.3 | 0.5 |
| 1 1 −1 | 3.2356 | 27.55 | 2 | 32.1 | 2.4 | 27.3 | 7.6 |
| 1 0 3 | 3.2130 | 27.74 | 2 | 40.4 | 3.8 | 13.9 | 1.9 |
| 1 1 0 | 3.1705 | 28.12 | 2 | 75.2 | 12.8 | 31.7 | 9.9 |
| 1 1 −2 | 3.1139 | 28.64 | 2 | 60.7 | 8.0 | 29.3 | 8.1 |
| 2 −1 0 | 3.1127 | 28.66 | 2 | 74.8 | 12.2 | 21.5 | 4.4 |
| 1 −2 0 | 3.1034 | 28.74 | 2 | 66.3 | 9.5 | 26.8 | 6.8 |
| −2 1 1 | 3.0504 | 29.25 | 2 | 69.8 | 10.1 | 37.4 | 12.7 |
| 2 −1 1 | 3.0079 | 29.68 | 2 | 88.5 | 15.8 | 77.2 | 52.8 |
| 1 −2 2 | 3.0077 | 29.68 | 2 | 54.3 | 6.0 | 27.0 | 6.4 |
| 1 0 −4 | 3.0007 | 29.75 | 2 | 66.1 | 8.8 | 11.6 | 1.2 |
| 1 1 1 | 2.9487 | 30.29 | 2 | 124.3 | 29.9 | 66.4 | 37.6 |
| −1 2 1 | 2.9132 | 30.67 | 2 | 112.0 | 23.6 | 98.0 | 80.0 |
| 1 −1 4 | 2.9034 | 30.77 | 2 | 64.4 | 7.7 | 8.7 | 0.6 |
| 1 1 −3 | 2.8593 | 31.26 | 2 | 113.2 | 23.1 | 96.3 | 74.4 |
| −2 1 2 | 2.8479 | 31.39 | 2 | 84.1 | 12.7 | 48.2 | 18.5 |
| 2 −1 2 | 2.7797 | 32.18 | 2 | 72.2 | 8.8 | 62.7 | 29.9 |
| 1 −2 3 | 2.7602 | 32.41 | 2 | 124.9 | 26.1 | 71.1 | 37.9 |
| 2 0 −1 | 2.7494 | 32.54 | 2 | 44.6 | 3.3 | 19.7 | 2.9 |
| 2 0 0 | 2.7316 | 32.76 | 2 | 77.5 | 9.8 | 26.8 | 5.3 |
| 0 2 −2 | 2.7314 | 32.76 | 2 | 72.0 | 8.5 | 30.6 | 6.9 |
| 0 2 0 | 2.7232 | 32.86 | 2 | 40.6 | 2.7 | 17.8 | 2.3 |
| −1 1 4 | 2.7070 | 33.06 | 2 | 51.3 | 4.2 | 3.8 | 0.1 |
| 2 −2 0 | 2.6743 | 33.48 | 2 | 64.2 | 6.4 | 31.3 | 6.9 |
| 1 0 4 | 2.6619 | 33.64 | 2 | 78.8 | 9.6 | 25.7 | 4.6 |
| 1 1 2 | 2.6526 | 33.76 | 2 | 88.1 | 11.9 | 66.7 | 30.9 |
| 0 0 5 | 2.6291 | 34.07 | 2 | 31.4 | 1.5 | 54.3 | 20.2 |
| 2 0 1 | 2.6053 | 34.40 | 2 | 45.6 | 3.1 | 16.4 | 1.8 |
| −2 2 1 | 2.5814 | 34.72 | 2 | 73.8 | 7.8 | 21.2 | 3.0 |
| 0 1 4 | 2.5798 | 34.75 | 2 | 95.5 | 13.1 | 26.9 | 4.8 |
| −2 1 3 | 2.5760 | 34.80 | 2 | 92.5 | 12.2 | 51.3 | 17.3 |
| 0 2 −3 | 2.5735 | 34.83 | 2 | 74.2 | 7.9 | 20.1 | 2.7 |
| 0 2 1 | 2.5598 | 35.03 | 2 | 46.1 | 3.0 | 18.2 | 2.1 |
| 1 0 −5 | 2.5049 | 35.82 | 2 | 44.6 | 2.7 | 16.7 | 1.7 |
| 1 −2 4 | 2.4728 | 36.30 | 2 | 86.4 | 9.7 | 62.6 | 23.9 |
| 2 0 −3 | 2.4727 | 36.30 | 2 | 56.8 | 4.2 | 14.8 | 1.3 |
| −1 2 3 | 2.3533 | 38.21 | 2 | 66.1 | 5.1 | 35.7 | 7.1 |
| 1 1 3 | 2.3518 | 38.24 | 2 | 55.8 | 3.6 | 31.5 | 5.5 |
| −2 1 4 | 2.2961 | 39.20 | 2 | 96.9 | 10.3 | 67.4 | 24.0 |
| 2 −1 4 | 2.2254 | 40.50 | 2 | 66.2 | 4.5 | 43.2 | 9.3 |
| 0 1 −6 | 2.2027 | 40.94 | 2 | 91.8 | 8.4 | 33.5 | 5.5 |
| 1 −2 5 | 2.1958 | 41.07 | 2 | 58.2 | 3.4 | 29.9 | 4.3 |
| 2 0 3 | 2.1892 | 41.20 | 2 | 75.8 | 5.7 | 29.0 | 4.1 |
| 1 0 −6 | 2.1355 | 42.29 | 2 | 63.8 | 3.8 | 26.1 | 3.2 |
| 2 1 −2 | 2.0925 | 43.20 | 2 | 55.4 | 2.7 | 26.7 | 3.2 |
| 1 −1 6 | 2.0856 | 43.35 | 2 | 59.2 | 3.1 | 19.7 | 1.7 |
| −2 1 5 | 2.0402 | 44.36 | 2 | 24.2 | 0.5 | 33.2 | 4.7 |
| 2 1 −3 | 2.0252 | 44.71 | 2 | 67.3 | 3.7 | 19.6 | 1.6 |
| 2 −3 2 | 2.0157 | 44.93 | 2 | 64.0 | 3.3 | 23.2 | 2.2 |
| 1 1 −6 | 2.0027 | 45.24 | 2 | 37.4 | 1.1 | 25.0 | 2.6 |
| −2 2 4 | 1.9990 | 45.33 | 2 | 74.9 | 4.5 | 28.2 | 3.3 |
| 2 −1 5 | 1.9782 | 45.83 | 2 | 102.5 | 8.1 | 68.7 | 19.0 |
| 2 0 4 | 1.9738 | 45.94 | 2 | 87.1 | 5.8 | 37.0 | 5.5 |
| 1 −2 6 | 1.9505 | 46.52 | 2 | 31.7 | 0.8 | 32.3 | 4.1 |
| 0 2 −6 | 1.9199 | 47.31 | 2 | 92.4 | 6.2 | 38.2 | 5.6 |
| 0 1 −7 | 1.9057 | 47.68 | 2 | 61.9 | 2.7 | 32.3 | 3.9 |
| 0 2 4 | 1.9057 | 47.68 | 2 | 85.8 | 5.2 | 34.9 | 4.6 |
| 1 2 2 | 1.8650 | 48.79 | 2 | 60.9 | 2.5 | 13.1 | 0.6 |
| −1 2 5 | 1.8583 | 48.98 | 2 | 154.1 | 15.9 | 95.9 | 33.0 |
| 0 3 −2 | 1.8550 | 49.07 | 2 | 206.3 | 28.3 | 123.6 | 54.6 |
| −1 3 2 | 1.8516 | 49.17 | 2 | 62.8 | 2.6 | 14.1 | 0.7 |
| 3 0 −1 | 1.8378 | 49.56 | 2 | 150.3 | 14.7 | 88.7 | 27.7 |
| 2 0 −6 | 1.8342 | 49.66 | 2 | 65.2 | 2.8 | 26.1 | 2.4 |
| 3 0 0 | 1.8210 | 50.05 | 2 | 60.9 | 2.4 | 28.3 | 2.8 |
| 3 0 −2 | 1.8193 | 50.10 | 2 | 88.7 | 5.0 | 55.4 | 10.6 |
| 0 3 0 | 1.8155 | 50.21 | 2 | 23.5 | 0.3 | 34.6 | 4.1 |
| 3 −3 1 | 1.7854 | 51.12 | 2 | 154.1 | 14.4 | 95.4 | 30.4 |
| 3 −3 0 | 1.7829 | 51.20 | 2 | 91.8 | 5.1 | 56.4 | 10.6 |
| 1 1 −7 | 1.7823 | 51.21 | 2 | 155.1 | 14.5 | 99.9 | 33.3 |
| 3 0 1 | 1.7716 | 51.55 | 2 | 75.8 | 3.4 | 61.0 | 12.3 |
| 3 0 −3 | 1.7683 | 51.65 | 2 | 107.6 | 6.9 | 64.8 | 13.8 |
| 2 −1 6 | 1.7658 | 51.73 | 2 | 122.1 | 8.8 | 71.4 | 16.7 |
| 0 3 −4 | 1.7565 | 52.02 | 2 | 57.4 | 1.9 | 31.9 | 3.3 |
| 3 −3 2 | 1.7558 | 52.04 | 2 | 80.4 | 3.8 | 43.8 | 6.2 |
| −3 3 1 | 1.7485 | 52.28 | 2 | 74.0 | 3.2 | 36.8 | 4.4 |
| 3 −2 4 | 1.7339 | 52.75 | 2 | 58.0 | 1.9 | 29.5 | 2.8 |
| 0 2 5 | 1.7165 | 53.33 | 2 | 55.2 | 1.7 | 31.9 | 3.2 |
| 3 −3 3 | 1.6985 | 53.94 | 2 | 52.3 | 1.5 | 40.0 | 4.9 |
| 3 0 2 | 1.6970 | 53.99 | 2 | 54.2 | 1.6 | 45.4 | 6.3 |
| 3 0 −4 | 1.6927 | 54.14 | 2 | 61.4 | 2.0 | 39.6 | 4.8 |
| −3 3 2 | 1.6876 | 54.32 | 2 | 71.3 | 2.7 | 47.6 | 6.9 |
| 0 3 −5 | 1.6707 | 54.91 | 2 | 54.4 | 1.5 | 37.4 | 4.2 |
| −1 2 6 | 1.6633 | 55.18 | 2 | 43.2 | 1.0 | 35.8 | 3.8 |
| 0 3 2 | 1.6609 | 55.26 | 2 | 81.1 | 3.3 | 76.4 | 17.2 |
| 1 1 6 | 1.6523 | 55.58 | 2 | 72.0 | 2.6 | 78.7 | 18.1 |
| 0 0 8 | 1.6432 | 55.91 | 2 | 63.0 | 2.0 | 39.8 | 4.6 |
| −2 1 7 | 1.6307 | 56.38 | 2 | 78.0 | 2.9 | 51.3 | 7.5 |
| −2 3 4 | 1.6260 | 56.56 | 2 | 68.6 | 2.3 | 32.3 | 3.0 |
| 3 −3 4 | 1.6213 | 56.73 | 2 | 54.0 | 1.4 | 49.6 | 6.9 |
| 2 2 −2 | 1.6178 | 56.87 | 2 | 67.4 | 2.2 | 38.1 | 4.1 |
| 2 2 −1 | 1.6133 | 57.04 | 2 | 52.6 | 1.3 | 66.4 | 12.4 |
| −3 3 3 | 1.6080 | 57.25 | 2 | 73.2 | 2.5 | 74.4 | 15.4 |
| 3 0 3 | 1.6065 | 57.30 | 2 | 46.1 | 1.0 | 55.8 | 8.7 |
| 2 −3 6 | 1.6023 | 57.47 | 2 | 69.4 | 2.2 | 30.3 | 2.5 |
| −1 3 4 | 1.6022 | 57.47 | 2 | 61.5 | 1.8 | 32.1 | 2.9 |
| 3 0 −5 | 1.6016 | 57.49 | 2 | 64.1 | 1.9 | 71.8 | 14.3 |
| 1 1 −8 | 1.5975 | 57.66 | 2 | 35.4 | 0.6 | 34.5 | 3.3 |
| 2 2 0 | 1.5853 | 58.14 | 2 | 34.8 | 0.5 | 46.6 | 5.9 |
| 0 3 −6 | 1.5734 | 58.62 | 2 | 74.9 | 2.5 | 83.3 | 18.6 |
| 2 −4 1 | 1.5720 | 58.68 | 2 | 59.3 | 1.6 | 48.4 | 6.3 |
| 1 −2 8 | 1.5647 | 58.98 | 2 | 75.8 | 2.5 | 80.3 | 17.2 |
| 0 3 3 | 1.5629 | 59.06 | 2 | 16.1 | 0.1 | 49.6 | 6.5 |
| 2 2 −4 | 1.5570 | 59.31 | 2 | 48.1 | 1.0 | 43.2 | 4.9 |
| 4 −2 0 | 1.5563 | 59.33 | 2 | 40.6 | 0.7 | 40.6 | 4.4 |
| 2 −4 0 | 1.5517 | 59.53 | 2 | 55.4 | 1.3 | 40.4 | 4.3 |
| 2 −4 3 | 1.5466 | 59.75 | 2 | 49.5 | 1.0 | 59.0 | 9.1 |
| 3 −3 5 | 1.5324 | 60.35 | 2 | 47.7 | 0.9 | 60.6 | 9.4 |
| −4 2 2 | 1.5252 | 60.67 | 2 | 57.5 | 1.4 | 73.6 | 13.8 |
| −3 3 4 | 1.5180 | 60.99 | 2 | 23.9 | 0.2 | 41.5 | 4.3 |
| −2 4 1 | 1.5118 | 61.26 | 2 | 59.0 | 1.4 | 41.3 | 4.3 |
| 3 0 4 | 1.5088 | 61.40 | 2 | 6.0 | 0.0 | 36.4 | 3.3 |
| 4 −2 2 | 1.5040 | 61.62 | 2 | 71.0 | 2.0 | 48.9 | 6.0 |
| 2 −4 4 | 1.5039 | 61.62 | 2 | 52.4 | 1.1 | 55.0 | 7.5 |
| 3 0 −6 | 1.5038 | 61.63 | 2 | 23.8 | 0.2 | 40.9 | 4.2 |
| 2 2 −5 | 1.4989 | 61.85 | 2 | 59.2 | 1.4 | 44.1 | 4.8 |
| 2 2 2 | 1.4743 | 63.00 | 2 | 71.1 | 1.9 | 57.7 | 8.0 |
| 0 3 −7 | 1.4725 | 63.08 | 2 | 16.2 | 0.1 | 38.1 | 3.5 |
| −2 1 8 | 1.4723 | 63.09 | 2 | 51.0 | 1.0 | 65.9 | 10.5 |
| 0 3 4 | 1.4620 | 63.59 | 2 | 39.2 | 0.6 | 33.0 | 2.6 |
| 0 0 9 | 1.4606 | 63.66 | 2 | 87.2 | 2.8 | 76.9 | 14.0 |
| −2 4 2 | 1.4566 | 63.85 | 2 | 55.4 | 1.1 | 55.1 | 7.2 |
| 4 −2 3 | 1.4523 | 64.06 | 2 | 59.1 | 1.3 | 63.0 | 9.3 |
| 3 −3 6 | 1.4392 | 64.72 | 2 | 16.6 | 0.1 | 34.9 | 2.8 |
| 2 −1 8 | 1.4347 | 64.95 | 2 | 39.9 | 0.6 | 33.1 | 2.5 |
| 2 2 −6 | 1.4296 | 65.20 | 2 | 67.9 | 1.6 | 57.7 | 7.6 |
| 3 0 5 | 1.4105 | 66.20 | 2 | 34.8 | 0.4 | 37.6 | 3.2 |
| 2 2 3 | 1.4024 | 66.64 | 2 | 67.7 | 1.5 | 55.0 | 6.7 |
| 2 2 −7 | 1.3546 | 69.31 | 2 | 31.6 | 0.3 | 42.7 | 3.8 |

### Limits

As a test, six supercells were drawn from the harmonic phonons' own distribution of displacements, with zero-point motion. This is the rms force that the harmonic constants miss in them, as a share of the whole, at the first of 100, 300 and 600 K where it passes 40%. The test's supercell is smaller than the phonons', and has harmonic constants of its own. A large share need not shift an element's mean frequency much.

| T (K) | All atoms of S7 | Li | Cl | Cr | Cu | Ga |
| --- | --- | --- | --- | --- | --- | --- |
| 100 | 25% | 48% | 25% | 18% | 34% | 16% |
| 300 | 57% | 58% | 56% | 28% | 86% | 28% |

Texture, absorption, anomalous scattering and diffuse scattering are left out. The peaks' angles have no error bar, since the learned potential's relaxed structure is too far from DFT's for their lines to be compared. The neutron pattern is the nuclei's alone, with no magnetic lines. For these phonons DFT's structure of S7 was relaxed afresh in the learned potential, which changed it by 1.5% in volume and up to 0.42 Å in an atom's place. Only the thermal motion and expansion come from the result, which can differ from the search's structure too. In S7 57% of the rms force at 300 K isn't harmonic, so its values at that temperature and above are rough. For Li in S7 48% of the rms force isn't harmonic at 100 K, so that element's motion is rough from there. No separate long-range electric term is added to the phonons, so the splitting of longitudinal from transverse optical modes is missing at Γ and rough near it.

## Local structure and the atoms' vibrations of polymorph S7

The phonons here are calculated in the learned interatomic potential that was used for the structure search.

Total scattering and X-ray absorption fine structure see distances between atoms, blurred by vibration. Neighbours tend to move together, so the blur is less than their separate motions would give. For two atoms joined by the unit vector d, the mean square relative displacement is σ² = d·U₁·d + d·U₂·d − 2⟨(d·u₁)(d·u₂)⟩, where U is an atom's own mean square displacement and the last term is summed over all the phonons with their phases.

### Polymorph S7

The phonons are the learned potential's, from a supercell of 1960 atoms and a mesh of 12×12×6 wave vectors. Distances are those of its static structure, with no thermal expansion.

#### Near contacts

Each row is a set of contacts that symmetry makes equal, in the first shell of its two elements. Two elements are listed if their shortest distance is within 1.25 times the larger of their nearest-neighbour distances. A shell ends at the widest gap in their distances that begins within 1.35 times the shortest. σ² is in Å². The last column is the share of the two atoms' separate motion at 300 K that their moving together removes.

| Pair | Length (Å) | In the primitive cell | σ² at 20 K | σ² at 100 K | σ² at 200 K | σ² at 300 K | σ² at 450 K | σ² at 600 K | Correlation |
| --- | --- | --- | --- | --- | --- | --- | --- | --- | --- |
| Li–Cl | 2.465 | 1 | 0.0122 | 0.0133 | 0.0183 | 0.0248 | 0.0353 | 0.0461 | 62% |
| Li–Cl | 2.470 | 1 | 0.0123 | 0.0135 | 0.0186 | 0.0252 | 0.0359 | 0.0469 | 61% |
| Li–Cl | 2.476 | 1 | 0.0112 | 0.0125 | 0.0170 | 0.0229 | 0.0325 | 0.0424 | 54% |
| Li–Cl | 2.483 | 1 | 0.0114 | 0.0128 | 0.0176 | 0.0238 | 0.0338 | 0.0441 | 52% |
| Li–Cl | 2.508 | 1 | 0.0114 | 0.0129 | 0.0178 | 0.0241 | 0.0343 | 0.0448 | 49% |
| Li–Cl | 2.512 | 1 | 0.0116 | 0.0131 | 0.0182 | 0.0246 | 0.0350 | 0.0458 | 48% |
| Li–Cl | 2.535 | 1 | 0.0145 | 0.0170 | 0.0252 | 0.0351 | 0.0507 | 0.0667 | 37% |
| Li–Cl | 2.539 | 1 | 0.0146 | 0.0171 | 0.0254 | 0.0354 | 0.0512 | 0.0674 | 36% |
| Li–Cl | 2.610 | 1 | 0.0147 | 0.0178 | 0.0268 | 0.0374 | 0.0543 | 0.0715 | 37% |
| Li–Cl | 2.621 | 1 | 0.0151 | 0.0184 | 0.0281 | 0.0393 | 0.0571 | 0.0752 | 36% |
| Li–Cl | 2.742 | 1 | 0.0158 | 0.0219 | 0.0351 | 0.0500 | 0.0731 | 0.0965 | 12% |
| Li–Cl | 2.750 | 1 | 0.0159 | 0.0222 | 0.0357 | 0.0508 | 0.0743 | 0.0981 | 10% |
| Cr–Cl | 2.384 | 1 | 0.0028 | 0.0029 | 0.0038 | 0.0049 | 0.0069 | 0.0090 | 83% |
| Cr–Cl | 2.388 | 1 | 0.0028 | 0.0030 | 0.0038 | 0.0050 | 0.0070 | 0.0091 | 83% |
| Cr–Cl | 2.388 | 1 | 0.0028 | 0.0030 | 0.0039 | 0.0051 | 0.0071 | 0.0092 | 83% |
| Cr–Cl | 2.406 | 1 | 0.0028 | 0.0030 | 0.0039 | 0.0051 | 0.0072 | 0.0093 | 82% |
| Cr–Cl | 2.406 | 1 | 0.0029 | 0.0030 | 0.0039 | 0.0052 | 0.0072 | 0.0094 | 82% |
| Cr–Cl | 2.416 | 1 | 0.0030 | 0.0034 | 0.0045 | 0.0061 | 0.0086 | 0.0112 | 79% |
| Cr–Cl | 2.420 | 1 | 0.0030 | 0.0033 | 0.0044 | 0.0059 | 0.0083 | 0.0108 | 81% |
| Cr–Cl | 2.426 | 1 | 0.0031 | 0.0034 | 0.0046 | 0.0062 | 0.0088 | 0.0115 | 79% |
| Cr–Cl | 2.661 | 1 | 0.0046 | 0.0056 | 0.0087 | 0.0124 | 0.0180 | 0.0238 | 66% |
| Cr–Cl | 2.728 | 1 | 0.0053 | 0.0070 | 0.0114 | 0.0164 | 0.0241 | 0.0318 | 56% |
| Cr–Cl | 2.796 | 1 | 0.0057 | 0.0080 | 0.0134 | 0.0193 | 0.0284 | 0.0377 | 46% |
| Cr–Cl | 2.808 | 1 | 0.0058 | 0.0083 | 0.0139 | 0.0201 | 0.0296 | 0.0392 | 44% |
| Cu–Cl | 2.236 | 1 | 0.0029 | 0.0032 | 0.0044 | 0.0058 | 0.0083 | 0.0108 | 85% |
| Cu–Cl | 2.251 | 1 | 0.0031 | 0.0035 | 0.0049 | 0.0067 | 0.0096 | 0.0125 | 83% |
| Cu–Cl | 2.267 | 1 | 0.0033 | 0.0040 | 0.0059 | 0.0082 | 0.0118 | 0.0154 | 86% |
| Cu–Cl | 2.271 | 1 | 0.0033 | 0.0040 | 0.0058 | 0.0081 | 0.0116 | 0.0153 | 86% |
| Cu–Cl | 2.290 | 1 | 0.0035 | 0.0043 | 0.0064 | 0.0088 | 0.0128 | 0.0168 | 82% |
| Cu–Cl | 2.291 | 1 | 0.0035 | 0.0044 | 0.0067 | 0.0093 | 0.0135 | 0.0178 | 84% |
| Cu–Cl | 2.808 | 1 | 0.0139 | 0.0429 | 0.0833 | 0.1242 | 0.1859 | 0.2476 | 4% |
| Ga–Cl | 2.229 | 1 | 0.0021 | 0.0022 | 0.0026 | 0.0033 | 0.0046 | 0.0059 | 90% |
| Ga–Cl | 2.236 | 1 | 0.0022 | 0.0022 | 0.0027 | 0.0034 | 0.0047 | 0.0061 | 90% |
| Ga–Cl | 2.240 | 1 | 0.0022 | 0.0023 | 0.0028 | 0.0035 | 0.0048 | 0.0062 | 90% |
| Ga–Cl | 2.250 | 1 | 0.0023 | 0.0024 | 0.0030 | 0.0039 | 0.0054 | 0.0069 | 89% |
| Ga–Cl | 2.255 | 1 | 0.0023 | 0.0025 | 0.0031 | 0.0040 | 0.0055 | 0.0071 | 88% |
| Ga–Cl | 2.264 | 1 | 0.0024 | 0.0025 | 0.0031 | 0.0041 | 0.0056 | 0.0073 | 88% |
| Ga–Ga | 2.396 | 1 | 0.0017 | 0.0018 | 0.0024 | 0.0032 | 0.0045 | 0.0058 | 89% |

Where a shell is narrow, a measurement sees its thermal σ² and the static variance of its lengths added together. By kind, and split at any gap of over 0.2 Å, these are:

| Pair | Contacts in the primitive cell | Mean length (Å) | Static variance (Å²) | Thermal σ² at 20 K (Å²) | At 300 K | Range of lengths (Å) | Range of σ² at 300 K |
| --- | --- | --- | --- | --- | --- | --- | --- |
| Li–Cl | 12 | 2.559 | 0.0093 | 0.0134 | 0.0328 | 2.465 to 2.750 | 0.0229 to 0.0508 |
| Cr–Cl from 2.38 Å | 8 | 2.404 | 0.0002 | 0.0029 | 0.0054 | 2.384 to 2.426 | 0.0049 to 0.0062 |
| Cr–Cl from 2.66 Å | 4 | 2.748 | 0.0035 | 0.0053 | 0.0170 | 2.661 to 2.808 | 0.0124 to 0.0201 |
| Cu–Cl from 2.24 Å | 6 | 2.268 | 0.0004 | 0.0033 | 0.0078 | 2.236 to 2.291 | 0.0058 to 0.0093 |
| Cu–Cl from 2.81 Å | 1 | 2.808 | 0.0000 | 0.0139 | 0.1242 | 2.808 to 2.808 | 0.1242 to 0.1242 |
| Ga–Cl | 6 | 2.246 | 0.0001 | 0.0023 | 0.0037 | 2.229 to 2.264 | 0.0033 to 0.0041 |
| Ga–Ga | 1 | 2.396 | 0.0000 | 0.0017 | 0.0032 | 2.396 to 2.396 | 0.0032 to 0.0032 |

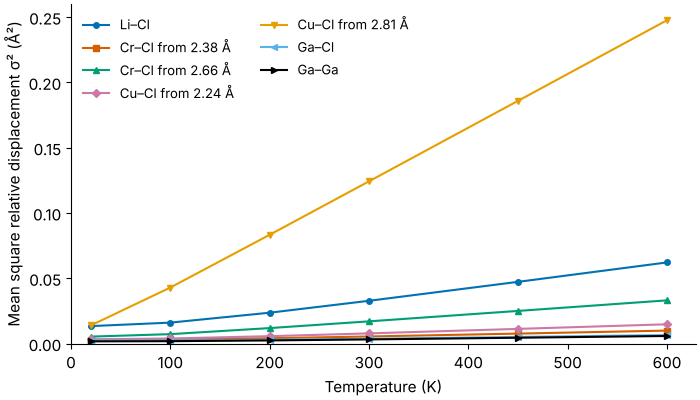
The mean σ² of each kind of near contact in S7. A stiff bond has a small value that rises slowly.

#### Pair distribution

Every pair within 13.5 Å adds a Gaussian of variance σ² at its distance. With ρᵢⱼ(r) the pairs of two elements per Å and per atom, each counted from both of its atoms, ρ the atoms per Å³ and w an element's weight, G(r) = Σ wᵢ·wⱼ·ρᵢⱼ(r)/(⟨w⟩²·r) − 4πr·ρ. Here ρ = 1/22.658. For X-rays w is taken as the atomic number, and for neutrons it is the natural element's scattering length in pymatgen's table. That length is negative for Li, whose pairs with the other elements give negative peaks. At 300 K, in 1/Å²:

| r (Å) | X-rays | neutrons |
| --- | --- | --- |
| 1.20 | −0.67 | −0.67 |
| 1.30 | −0.72 | −0.72 |
| 1.40 | −0.78 | −0.78 |
| 1.50 | −0.83 | −0.83 |
| 1.60 | −0.89 | −0.89 |
| 1.70 | −0.94 | −0.94 |
| 1.80 | −1.00 | −1.00 |
| 1.90 | −1.05 | −1.05 |
| 2.00 | −1.08 | −1.09 |
| 2.10 | −0.68 | −0.74 |
| 2.20 | 2.18 | 1.74 |
| 2.30 | 2.96 | 1.96 |
| 2.40 | 2.27 | 0.43 |
| 2.50 | −0.04 | −1.03 |
| 2.60 | −0.89 | −1.47 |
| 2.70 | −0.90 | −1.39 |
| 2.80 | −1.04 | −1.38 |
| 2.90 | −1.28 | −1.47 |
| 3.00 | −1.47 | −1.55 |
| 3.10 | −1.53 | −1.50 |
| 3.20 | −1.33 | −1.06 |
| 3.30 | −0.77 | 0.04 |
| 3.40 | 0.17 | 1.72 |
| 3.50 | 1.19 | 3.23 |
| 3.60 | 1.77 | 3.71 |
| 3.70 | 2.01 | 3.36 |
| 3.80 | 2.09 | 2.79 |
| 3.90 | 1.67 | 1.92 |
| 4.00 | 0.69 | 0.68 |
| 4.10 | −0.21 | −0.44 |
| 4.20 | −0.57 | −1.01 |
| 4.30 | −0.50 | −1.11 |
| 4.40 | −0.34 | −1.04 |
| 4.50 | −0.36 | −1.02 |
| 4.60 | −0.52 | −1.02 |
| 4.70 | −0.64 | −0.83 |
| 4.80 | −0.71 | −0.60 |
| 4.90 | −0.87 | −0.73 |
| 5.00 | −0.97 | −0.85 |
| 5.10 | −0.97 | −0.81 |
| 5.20 | −0.88 | −0.71 |
| 5.30 | −0.62 | −0.57 |
| 5.40 | −0.13 | −0.37 |
| 5.50 | 0.34 | −0.30 |
| 5.60 | 0.55 | −0.47 |
| 5.70 | 0.56 | −0.66 |
| 5.80 | 0.46 | −0.64 |
| 5.90 | 0.29 | −0.41 |
| 6.00 | 0.23 | 0.07 |
| 6.10 | 0.56 | 0.95 |
| 6.20 | 1.21 | 2.04 |
| 6.30 | 1.65 | 2.70 |
| 6.40 | 1.49 | 2.45 |
| 6.50 | 0.92 | 1.54 |
| 6.60 | 0.39 | 0.60 |
| 6.70 | 0.06 | 0.01 |
| 6.80 | −0.23 | −0.27 |
| 6.90 | −0.55 | −0.44 |
| 7.00 | −0.77 | −0.50 |
| 7.10 | −0.77 | −0.42 |
| 7.20 | −0.56 | −0.23 |
| 7.30 | −0.28 | −0.07 |
| 7.40 | 0.01 | −0.04 |
| 7.50 | 0.28 | −0.14 |
| 7.60 | 0.42 | −0.30 |
| 7.70 | 0.28 | −0.49 |
| 7.80 | −0.03 | −0.60 |
| 7.90 | −0.29 | −0.53 |
| 8.00 | −0.40 | −0.34 |

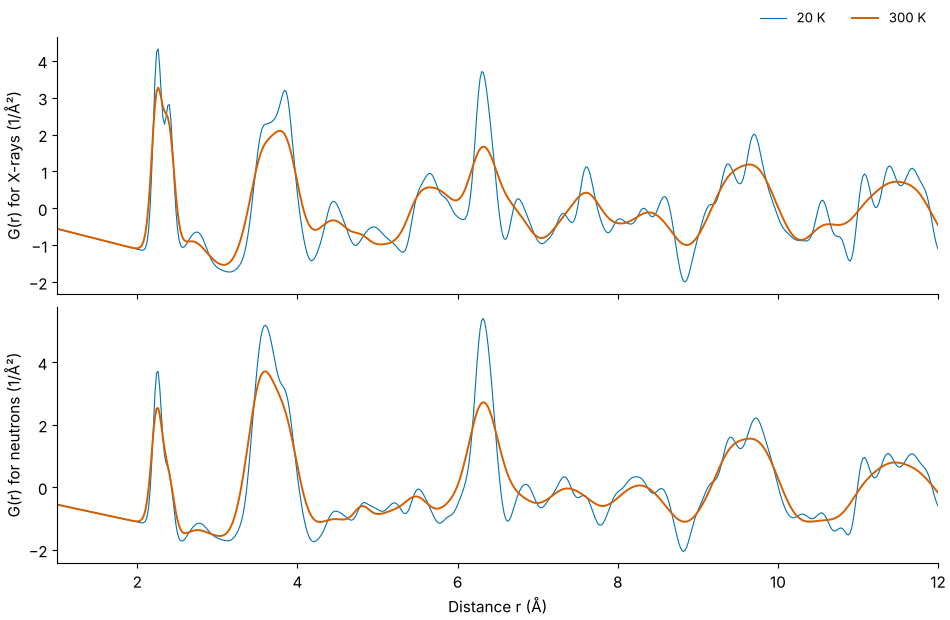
The reduced pair distribution function of S7 at 20 and 300 K, weighted for X-rays and for neutrons. The peaks' widths come from harmonic vibration alone, with no instrument's blur.

#### Kinetic energies and isotopes

An atom's kinetic energy K is half of its share of every mode's energy, and its mean force constant is its mass times its mean square angular frequency. K exceeds the classical 3kT/2 by an amount that, when hot, goes as the force constant over the mass, so among one element's sites the stiffest draws the heavy isotopes most. Modes too soft to count elsewhere are given their classical energy here. For a nominal isotope one unit heavier than the element's mean mass m, whether or not it has one, ln β = (K/kT − 3/2)/(m + 1), to first order in the mass. For the first site below at 300 K that is (43.122/25.852 − 1.5)/(6.94 + 1) = 21.16×10⁻³. Between two phases at equilibrium the difference of their 1000 ln β is the vibrational part of the fractionation, per thousand. In the heaviest elements the nucleus's size matters more.

| Element | Atoms | Nearest neighbour (Å) | K at 20 K (meV) | K at 300 K | K at 600 K | Force constant (N/m) | 1000 ln β at 300 K | At 600 K |
| --- | --- | --- | --- | --- | --- | --- | --- | --- |
| Li | 1 | 2.465 | 21.961 | 43.122 | 79.773 | 25 | 21.16 | 5.40 |
| Li | 1 | 2.470 | 21.877 | 43.079 | 79.750 | 24 | 20.95 | 5.34 |
| Cl | 1 | 2.236 | 18.154 | 42.041 | 79.219 | 94 | 3.46 | 0.88 |
| Cl | 1 | 2.384 | 15.985 | 41.307 | 78.841 | 73 | 2.68 | 0.68 |
| Cl | 1 | 2.388 | 15.996 | 41.299 | 78.837 | 72 | 2.68 | 0.68 |
| Cl | 1 | 2.290 | 19.135 | 42.342 | 79.373 | 103 | 3.78 | 0.96 |
| Cl | 1 | 2.251 | 17.349 | 41.729 | 79.057 | 85 | 3.13 | 0.80 |
| Cl | 1 | 2.264 | 14.940 | 41.248 | 78.816 | 71 | 2.62 | 0.67 |
| Cl | 1 | 2.420 | 15.651 | 41.356 | 78.868 | 74 | 2.74 | 0.70 |
| Cl | 1 | 2.236 | 16.802 | 41.990 | 79.202 | 93 | 3.41 | 0.87 |
| Cl | 1 | 2.229 | 16.745 | 41.981 | 79.197 | 93 | 3.40 | 0.87 |
| Cl | 1 | 2.255 | 14.832 | 41.296 | 78.843 | 73 | 2.67 | 0.68 |
| Cl | 1 | 2.250 | 14.846 | 41.311 | 78.851 | 73 | 2.69 | 0.69 |
| Cl | 1 | 2.240 | 16.864 | 41.988 | 79.200 | 93 | 3.41 | 0.87 |
| Cr | 1 | 2.388 | 17.369 | 42.025 | 79.217 | 138 | 2.37 | 0.61 |
| Cr | 1 | 2.384 | 17.455 | 42.101 | 79.258 | 141 | 2.43 | 0.62 |
| Cu | 1 | 2.236 | 9.653 | 39.998 | 78.175 | 63 | 0.73 | 0.19 |
| Cu | 1 | 2.267 | 8.657 | 39.812 | 78.080 | 53 | 0.62 | 0.16 |
| Ga | 1 | 2.229 | 17.619 | 42.387 | 79.412 | 207 | 1.97 | 0.51 |
| Ga | 1 | 2.250 | 17.107 | 42.176 | 79.300 | 195 | 1.86 | 0.48 |

### Limits

As a test, six supercells were drawn from the harmonic phonons' own distribution of displacements, with zero-point motion. This is the rms force that the harmonic constants miss in them, as a share of the whole, at the first of 100, 300 and 600 K where it passes 40%. The test's supercell is smaller than the phonons', and has harmonic constants of its own. A large share need not shift an element's mean frequency much.

| T (K) | All atoms of S7 | Li | Cl | Cr | Cu | Ga |
| --- | --- | --- | --- | --- | --- | --- |
| 100 | 25% | 48% | 25% | 18% | 34% | 16% |
| 300 | 57% | 58% | 56% | 28% | 86% | 28% |

The motion is harmonic, so the peaks are symmetric. These values have no error bar of their own. For these phonons DFT's structure of S7 was relaxed afresh in the learned potential, which changed it by 1.5% in volume and up to 0.42 Å in an atom's place. The phonons are those of the result, which can differ from the search's structure too. The potential has no spins, so magnetic order, its heat capacity and its coupling to the lattice are left out. In S7 57% of the rms force at 300 K isn't harmonic, so its values at that temperature and above are rough. For Li in S7 48% of the rms force isn't harmonic at 100 K, so that element's motion is rough from there. No separate long-range electric term is added to the phonons, so the splitting of longitudinal from transverse optical modes is missing at Γ and rough near it.

## Optical properties of LiCrGaCuCl6 in polymorph S7

It is one ordered structure, in space group P1.

#### Set-up

The cell has 20 atoms, and these vectors in Å, which fix the axes x, y and z and all fractional coordinates: a₁ = (6.1977, 0.0120, 0.0384); a₂ = (-2.9494, 5.5223, -0.0054); a₃ = (-0.5359, -2.9577, 13.0244). The ground state is that of r²SCAN+rVV10 in VASP, at 600 eV on a 4×4×2 mesh, with 166 valence electrons. A Hubbard U − J of 1.3 eV on the d shell of Cr is added, as calculated in VASP for this composition, chosen within the range tried to match half of HSE06's gap, and the structure is kept as it was relaxed, without a U and with the relaxation's own spins. The spins are parallel, as in the relaxation, which need not be the lowest order.

```
       N       E                     dE             d eps       ncg     rms          rms(c)
DAV:   1     0.261298307096E+04    0.26130E+04   -0.77305E+04  9224   0.181E+03
DAV:   2     0.304945689080E+03   -0.23080E+04   -0.22123E+04 12858   0.776E+02
DAV:   3    -0.177517042186E+03   -0.48246E+03   -0.46412E+03 15564   0.364E+02
DAV:   4    -0.224827766334E+03   -0.47311E+02   -0.45857E+02 16160   0.118E+02
DAV:   5    -0.227698223227E+03   -0.28705E+01   -0.27628E+01 16064   0.326E+01
DAV:   6    -0.228005779795E+03   -0.30756E+00   -0.29876E+00 16256   0.852E+00    0.305E+01
DAV:   7    -0.176874171959E+03    0.51132E+02   -0.80698E+01 14416   0.718E+01    0.191E+01
DAV:   8    -0.178279359023E+03   -0.14052E+01   -0.57923E+00 16744   0.194E+01    0.143E+01
DAV:   9    -0.178535346202E+03   -0.25599E+00   -0.20354E+00 16360   0.144E+01    0.687E+00
DAV:  10    -0.178483350415E+03    0.51996E-01   -0.10037E+00 16224   0.897E+00    0.390E+00
DAV:  11    -0.178581057566E+03   -0.97707E-01   -0.29751E-01 16136   0.454E+00    0.223E+00
DAV:  12    -0.178584536513E+03   -0.34789E-02   -0.64617E-02 14512   0.167E+00    0.209E+00
DAV:  13    -0.178576436034E+03    0.81005E-02   -0.23815E-02 15696   0.110E+00    0.179E+00
DAV:  14    -0.178568864840E+03    0.75712E-02   -0.42920E-02 14616   0.144E+00    0.857E-01
DAV:  15    -0.178568544639E+03    0.32020E-03   -0.13721E-02 15408   0.689E-01    0.858E-01
DAV:  16    -0.178568157293E+03    0.38735E-03   -0.28752E-03 15352   0.266E-01    0.901E-01
DAV:  17    -0.178567557189E+03    0.60010E-03   -0.73627E-04 15304   0.256E-01    0.797E-01
DAV:  18    -0.178565749984E+03    0.18072E-02   -0.15240E-03 15744   0.645E-01    0.300E-01
DAV:  19    -0.178565473376E+03    0.27661E-03   -0.24352E-03 14240   0.237E-01    0.231E-01
DAV:  20    -0.178565465276E+03    0.81002E-05   -0.74688E-04 15832   0.141E-01    0.164E-01
DAV:  21    -0.178565475069E+03   -0.97938E-05   -0.94046E-05 13856   0.504E-02    0.127E-01
DAV:  22    -0.178565413675E+03    0.61395E-04   -0.52989E-05 11520   0.102E-01    0.961E-02
DAV:  23    -0.178565424268E+03   -0.10593E-04   -0.17715E-04 14408   0.734E-02    0.503E-02
DAV:  24    -0.178565430263E+03   -0.59959E-05   -0.37058E-05 10272   0.331E-02
   1 F= -.17856543E+03 E0= -.17856543E+03  d E =-.297713E-72  mag=     7.9993
```

Its density was then held while many empty bands were found on other meshes. ε₂ is the sum of the squared dipoles of all the vertical transitions at each energy, integrated by tetrahedra, and ε₁ follows from it by the Kramers–Kronig relation. This treats electrons and holes as independent, so it has no excitons, no local fields and no transitions that need a phonon. These are the optical run's main settings.

```
ENCUT = 600
NBANDS = 223
ISMEAR = -5
SIGMA = 0.03
ISPIN = 2
LDAU = True
LDAUL = -1 -1 2 -1 -1
LDAUU = 0.0 0.0 1.3 0.0 0.0
METAGGA = R2SCAN
LUSE_VDW = True
BPARAM = 11.95
CPARAM = 0.0093
ICHARG = 11
LOPTICS = True
OMEGAMAX = 120
NEDOS = 12001
CSHIFT = 1e-06
```

#### Convergence

On the 4×4×1 mesh VASP's real part begins with the static tensor:

```
  frequency dependent      REAL DIELECTRIC FUNCTION (independent particle, no local field effects) density-density
     E(ev)        X           Y           Z          XY          YZ          ZX
    0.000000    3.804265    3.758820    3.654483   -0.057267   -0.036606   -0.019395
```

On the 5×5×2 mesh VASP's real part begins with the static tensor:

```
  frequency dependent      REAL DIELECTRIC FUNCTION (independent particle, no local field effects) density-density
     E(ev)        X           Y           Z          XY          YZ          ZX
    0.000000    3.803723    3.756164    3.665635   -0.059634   -0.038865   -0.020424
```

| Mesh | Distinct points | Bands | Complete to (eV) | Least direct gap (eV) | ε₁(0) along x | Along y | Along z | Mean |
| --- | --- | --- | --- | --- | --- | --- | --- | --- |
| 4×4×1 | 10 | 224 | 22.69 | 1.613 | 3.804 | 3.759 | 3.655 | 3.739 |
| 5×5×2 | 26 | 224 | 22.68 | 1.607 | 3.804 | 3.756 | 3.666 | 3.742 |

A run is complete up to its top band's lowest level, measured from the valence top. VASP rounds the number of bands up to suit its processors, so two meshes can have unlike numbers. The finer mesh is the one used from here on. As a check, the static limit was also summed directly from the dipoles at the mesh's points, as ε = 1 + (8π e²/V) Σ w r²/ΔE, where r² is the squared dipole as a mean over x, y and z, with e² = 14.400 eV Å, V = 446.58 Å³ and w each point's weight with its spins. That gives 3.740, against 3.742 from VASP. Up to 20 eV, where both runs are complete, this sum is 3.662 on the coarser mesh and 3.667 on the finer. The table shows how this sum and the oscillator strengths build up with the transitions' energy.

| Up to (eV) | ε₁(0) so far | Electrons' worth of strength |
| --- | --- | --- |
| 2 | 1.019 | 0.02 |
| 3 | 1.120 | 0.23 |
| 4 | 1.235 | 0.68 |
| 5 | 1.435 | 2.05 |
| 6 | 1.620 | 3.94 |
| 7 | 1.864 | 7.31 |
| 8 | 2.170 | 12.91 |
| 9 | 2.416 | 18.67 |
| 10 | 2.677 | 26.32 |
| 12 | 3.099 | 42.76 |
| 14 | 3.391 | 58.52 |
| 16 | 3.538 | 69.08 |
| 18 | 3.617 | 76.35 |
| 20 | 3.667 | 82.23 |
| 22 | 3.698 | 86.63 |
| 24 | 3.716 | 89.55 |
| 26 | 3.724 | 91.28 |
| 28 | 3.728 | 92.16 |
| 30 | 3.729 | 92.43 |
| all | 3.740 | 99.97 |

A complete set of bands would give about the cell's 166 electrons, so 66 are missing, all in transitions above 22.68 eV. One electron's strength at the energy ΔE adds (4π e² ħ²/mV)/ΔE² = 3.09 eV²/ΔE² to the static permittivity. So the permittivity here is too low, by at most 66 × 3.09/22.68² = 0.40, and by less as far as those transitions lie higher.

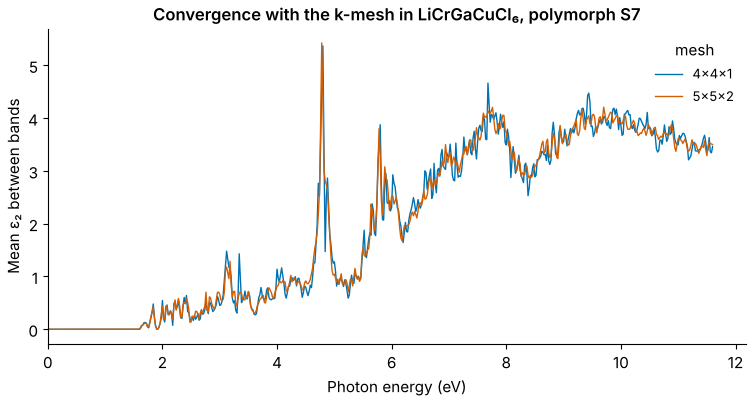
The mean ε₂ of transitions between bands on each k-mesh, as calculated, with no shift and no further smoothing.

#### The gap

The band edges were sought on the finer mesh and in a further run at the held density, at Γ and at the points where the band edges lay without a U. These are VASP's levels in eV round the gap, where the edges and the least direct gap lie.

```
 spin component 1
 k-point     4 :       0.0000    0.0000    0.0000
  band No.  band energies     occupation
     86       2.7438      1.00000
     87       2.9426      1.00000
     88       4.5554      0.00000
     89       4.7112      0.00000
 spin component 1
 k-point    20 :      -0.4000    0.2000    0.5000
  band No.  band energies     occupation
     86       2.6834      1.00000
     87       2.8351      1.00000
     88       4.4578      0.00000
     89       4.6448      0.00000
 spin component 1
 k-point     1 :      -0.2000    0.2000    0.5000
  band No.  band energies     occupation
     86       2.7142      1.00000
     87       2.8897      1.00000
     88       4.4965      0.00000
     89       4.6481      0.00000
```

So r²SCAN+rVV10+U has the valence top at Γ, spin 1 and the conduction bottom at (-0.4, 0.2, 0.5), spin 1, and its gap is 4.4578 − 2.9426 = 1.515 eV. The least direct gap is 1.607 eV, at (-0.2, 0.2, 0.5), spin 1.

A semilocal functional tends to make gaps too narrow, so the levels were calculated again in the hybrid HSE06, with no U. A gap needs fewer k-points than a spectrum does. It was run at 500 eV on a 3×3×1 mesh, with the points where the band edges lay without a U added at no weight where the mesh lacks them. r²SCAN+U was run first with the same settings and no rVV10, to give the starting orbitals and a gap to compare with.

```
 spin component 1
 k-point     1 :       0.0000    0.0000    0.0000
  band No.  band energies     occupation
     86       2.7585      1.00000
     87       2.9576      1.00000
     88       4.5702      0.00000
     89       4.7247      0.00000
 k-point     2 :       0.3333    0.0000    0.0000
  band No.  band energies     occupation
     86       2.6922      1.00000
     87       2.8089      1.00000
     88       4.5092      0.00000
     89       4.6674      0.00000
 k-point     3 :       0.0000    0.3333    0.0000
  band No.  band energies     occupation
     86       2.6747      1.00000
     87       2.8144      1.00000
     88       4.5389      0.00000
     89       4.6650      0.00000
 k-point     4 :       0.3333    0.3333    0.0000
  band No.  band energies     occupation
     86       2.6935      1.00000
     87       2.8119      1.00000
     88       4.5369      0.00000
     89       4.6669      0.00000
 k-point     5 :      -0.3333    0.3333    0.0000
  band No.  band energies     occupation
     86       2.7037      1.00000
     87       2.8365      1.00000
     88       4.4967      0.00000
     89       4.6453      0.00000
 k-point     6 :       0.0000    0.0000   -0.5000
  band No.  band energies     occupation
     86       2.7588      1.00000
     87       2.9559      1.00000
     88       4.5681      0.00000
     89       4.7277      0.00000
 k-point     7 :       0.5000    0.0000    0.5000
  band No.  band energies     occupation
     86       2.6746      1.00000
     87       2.7978      1.00000
     88       4.4818      0.00000
     89       4.6532      0.00000
 spin component 2
 k-point     1 :       0.0000    0.0000    0.0000
  band No.  band energies     occupation
     78       2.5786      1.00000
     79       2.5940      1.00000
     80       5.3295      0.00000
     81       6.2459      0.00000
 k-point     2 :       0.3333    0.0000    0.0000
  band No.  band energies     occupation
     78       2.4861      1.00000
     79       2.5418      1.00000
     80       5.6413      0.00000
     81       6.1764      0.00000
 k-point     3 :       0.0000    0.3333    0.0000
  band No.  band energies     occupation
     78       2.4749      1.00000
     79       2.5460      1.00000
     80       5.6290      0.00000
     81       6.1590      0.00000
 k-point     4 :       0.3333    0.3333    0.0000
  band No.  band energies     occupation
     78       2.4840      1.00000
     79       2.5168      1.00000
     80       5.5785      0.00000
     81       5.9278      0.00000
 k-point     5 :      -0.3333    0.3333    0.0000
  band No.  band energies     occupation
     78       2.4884      1.00000
     79       2.5298      1.00000
     80       5.6666      0.00000
     81       6.0049      0.00000
 k-point     6 :       0.0000    0.0000   -0.5000
  band No.  band energies     occupation
     78       2.5781      1.00000
     79       2.6014      1.00000
     80       5.2463      0.00000
     81       6.2417      0.00000
 k-point     7 :       0.5000    0.0000    0.5000
  band No.  band energies     occupation
     78       2.4611      1.00000
     79       2.5400      1.00000
     80       5.6895      0.00000
     81       6.0163      0.00000
```

Its gap is 4.4818 − 2.9576 = 1.524 eV, and its least direct gap among these few points 1.612 eV. The hybrid then took these settings and cycles.

```
ENCUT = 500
NBANDS = 96
ISPIN = 2
GGA = PE
LHFCALC = True
HFSCREEN = 0.20787
PRECFOCK = Fast
```

```
       N       E                     dE             d eps       ncg     rms          rms(c)
DAV:   1    -0.106533091636E+03   -0.10653E+03   -0.22504E+00  4864   0.246E+01    0.299E+00
DAV:   2    -0.106586604688E+03   -0.53513E-01   -0.78294E-01  4840   0.972E+00    0.344E+00
DAV:   3    -0.106587164984E+03   -0.56030E-03   -0.10323E-01  5260   0.396E+00    0.332E+00
DAV:   4    -0.106588415637E+03   -0.12507E-02   -0.21649E-02  4696   0.152E+00    0.271E+00
DAV:   5    -0.106588117236E+03    0.29840E-03   -0.33728E-03  2896   0.612E-01    0.210E+00
DAV:   6    -0.106587852420E+03    0.26482E-03   -0.76703E-04  2160   0.422E-01    0.160E+00
DAV:   7    -0.106587733112E+03    0.11931E-03   -0.83668E-04  2088   0.383E-01
   1 F= -.10658773E+03 E0= -.10658773E+03  d E =-.100815E-14  mag=     8.0000
```

These are its levels at every point that was run.

```
 spin component 1
 k-point     1 :       0.0000    0.0000    0.0000
  band No.  band energies     occupation
     86       1.7266      1.00000
     87       2.0139      1.00000
     88       5.1644      0.00000
     89       5.3020      0.00000
 k-point     2 :       0.3333    0.0000    0.0000
  band No.  band energies     occupation
     86       1.6733      1.00000
     87       1.8275      1.00000
     88       5.0853      0.00000
     89       5.2686      0.00000
 k-point     3 :       0.0000    0.3333    0.0000
  band No.  band energies     occupation
     86       1.6663      1.00000
     87       1.8230      1.00000
     88       5.1145      0.00000
     89       5.2686      0.00000
 k-point     4 :       0.3333    0.3333    0.0000
  band No.  band energies     occupation
     86       1.6969      1.00000
     87       1.8376      1.00000
     88       5.1281      0.00000
     89       5.2660      0.00000
 k-point     5 :      -0.3333    0.3333    0.0000
  band No.  band energies     occupation
     86       1.6876      1.00000
     87       1.8651      1.00000
     88       5.0710      0.00000
     89       5.2493      0.00000
 k-point     6 :       0.0000    0.0000   -0.5000
  band No.  band energies     occupation
     86       1.7263      1.00000
     87       2.0119      1.00000
     88       5.1575      0.00000
     89       5.3100      0.00000
 k-point     7 :       0.5000    0.0000    0.5000
  band No.  band energies     occupation
     86       1.6679      1.00000
     87       1.8215      1.00000
     88       5.0559      0.00000
     89       5.2519      0.00000
 spin component 2
 k-point     1 :       0.0000    0.0000    0.0000
  band No.  band energies     occupation
     78       1.4652      1.00000
     79       1.4966      1.00000
     80       5.6373      0.00000
     81       6.5256      0.00000
 k-point     2 :       0.3333    0.0000    0.0000
  band No.  band energies     occupation
     78       1.3536      1.00000
     79       1.3861      1.00000
     80       5.9743      0.00000
     81       6.4795      0.00000
 k-point     3 :       0.0000    0.3333    0.0000
  band No.  band energies     occupation
     78       1.3084      1.00000
     79       1.3852      1.00000
     80       5.9610      0.00000
     81       6.4646      0.00000
 k-point     4 :       0.3333    0.3333    0.0000
  band No.  band energies     occupation
     78       1.2885      1.00000
     79       1.3752      1.00000
     80       5.9068      0.00000
     81       6.2170      0.00000
 k-point     5 :      -0.3333    0.3333    0.0000
  band No.  band energies     occupation
     78       1.2982      1.00000
     79       1.3855      1.00000
     80       6.0034      0.00000
     81       6.2921      0.00000
 k-point     6 :       0.0000    0.0000   -0.5000
  band No.  band energies     occupation
     78       1.4655      1.00000
     79       1.5120      1.00000
     80       5.5360      0.00000
     81       6.5208      0.00000
 k-point     7 :       0.5000    0.0000    0.5000
  band No.  band energies     occupation
     78       1.3114      1.00000
     79       1.3749      1.00000
     80       6.0279      0.00000
     81       6.3172      0.00000
```

The valence top lies at Γ in spin 1 and the conduction bottom at (0.5, 0, 0.5) in spin 1, so the gap is 5.0559 − 2.0139 = 3.042 eV. Among these points the least direct gap is 3.146 eV, at (0, 0, -0.5). At the same settings the hybrid thus changes the gap by +1.518 eV. Those settings, with no rVV10, a lower cutoff and fewer points, take the gap from r²SCAN+rVV10+U's 1.515 to 1.524 eV, which no error bar here covers. Against the gap of the spectrum's own bands, HSE06's lies 3.0420 − 1.5152 = 1.5268 eV higher. Moving all their empty levels up by that puts their least direct gap at 1.607 + 1.527 = 3.13 eV.

HSE06's gap in this composition was used in choosing U, so the two gaps aren't independent.

These are the gaps within each spin, from the levels of those two runs.

| Spin | r²SCAN+U (eV) | HSE06 (eV) | Change |
| --- | --- | --- | --- |
| 1 | 1.524 | 3.042 | +1.518 |
| 2 | 2.645 | 4.024 | +1.379 |

For an error bar both were run again on a 2×2×1 mesh. First r²SCAN+U, then HSE06:

```
 spin component 1
 k-point     1 :       0.0000    0.0000    0.0000
  band No.  band energies     occupation
     86       2.7592      1.00000
     87       2.9590      1.00000
     88       4.5705      0.00000
     89       4.7254      0.00000
 spin component 1
 k-point     6 :       0.5000    0.0000    0.5000
  band No.  band energies     occupation
     86       2.6755      1.00000
     87       2.7984      1.00000
     88       4.4822      0.00000
     89       4.6538      0.00000
```

```
 spin component 1
 k-point     1 :       0.0000    0.0000    0.0000
  band No.  band energies     occupation
     86       1.7279      1.00000
     87       2.0143      1.00000
     88       5.1669      0.00000
     89       5.3045      0.00000
 spin component 1
 k-point     6 :       0.5000    0.0000    0.5000
  band No.  band energies     occupation
     86       1.6687      1.00000
     87       1.8226      1.00000
     88       5.0588      0.00000
     89       5.2545      0.00000
```

Here the gaps are 4.4822 − 2.9590 = 1.523 eV and 5.0588 − 2.0143 = 3.044 eV, so the hybrid's change is +1.521 eV. HSE06's gaps on the two meshes differ by |3.0420 − 3.0445| = 0.0025 eV.

Spin–orbit coupling was left out, since without a U no p, d or f shell of arsenic or a heavier element makes up 5% of either band edge.

#### Which transitions are allowed

A transition's oscillator strength along an axis is f = ΔE |r|² / (ħ²/2m), with r the dipole between its two states, read from VASP's file WAVEDER. It is added up over degenerate levels, for one spin. ħ²/2m is 3.810 eV Å². Here and below, physical constants are CODATA's. V1 is the highest filled band and C1 the lowest empty one. Here a transition counts as allowed if f reaches 0.05 along some axis, as forbidden if it stays under 0.001, and as weak in between. These are the lowest at the points of the further run, among those from at most the 11 highest filled bands to at most the 7 lowest empty ones, with r²SCAN+rVV10+U's own energies.

At (-0.2, 0.2, 0.5):

| ΔE (eV) | Spin | From | To | r² along x, y, z (Å²) | f along x | f along y | f along z | Kind |
| --- | --- | --- | --- | --- | --- | --- | --- | --- |
| 1.607 | 1 | V1 (Cr d 51%, Cu d 32% and Cl p 15%) | C1 (Cr d 83% and Cl p 11%) | 0.0285, 0.0158, 0.0022 | 0.0120 | 0.0067 | 0.0009 | weak |
| 1.758 | 1 | V1 (Cr d 51%, Cu d 32% and Cl p 15%) | C2 (Cr d 86%) | 0.0318, 0.0473, 0.0022 | 0.0147 | 0.0218 | 0.0010 | weak |
| 1.782 | 1 | V2 (Cr d 50%, Cu d 38% and Cl p 11%) | C1 (Cr d 83% and Cl p 11%) | 0.0054, 0.0065, 0.0102 | 0.0025 | 0.0030 | 0.0048 | weak |
| 1.934 | 1 | V2 (Cr d 50%, Cu d 38% and Cl p 11%) | C2 (Cr d 86%) | 0.0062, 0.0151, 0.0030 | 0.0032 | 0.0077 | 0.0015 | weak |
| 1.986 | 1 | V3 (Cu d 86%) | C1 (Cr d 83% and Cl p 11%) | 0.0202, 0.0150, 0.0118 | 0.0105 | 0.0078 | 0.0061 | weak |
| 2.033 | 1 | V4 (Cu d 78% and Cr d 13%) | C1 (Cr d 83% and Cl p 11%) | 0.0385, 0.0034, 0.0182 | 0.0205 | 0.0018 | 0.0097 | weak |
| 2.050 | 1 | V5 (Cu d 79% and Cr d 11%) | C1 (Cr d 83% and Cl p 11%) | 0.0031, 0.0100, 0.0378 | 0.0017 | 0.0054 | 0.0203 | weak |
| 2.138 | 1 | V3 (Cu d 86%) | C2 (Cr d 86%) | 0.0151, 0.0006, 0.0054 | 0.0085 | 0.0003 | 0.0030 | weak |
| 2.185 | 1 | V4 (Cu d 78% and Cr d 13%) | C2 (Cr d 86%) | 0.0208, 0.0072, 0.0070 | 0.0119 | 0.0042 | 0.0040 | weak |
| 2.202 | 1 | V5 (Cu d 79% and Cr d 11%) | C2 (Cr d 86%) | 0.0021, 0.0036, 0.0029 | 0.0012 | 0.0021 | 0.0017 | weak |
| 2.220 | 1 | V6 (Cu d 86%) | C1 (Cr d 83% and Cl p 11%) | 0.0611, 0.0655, 0.0564 | 0.0356 | 0.0382 | 0.0329 | weak |
| 2.346 | 1 | V7 (Cu d 90%) | C1 (Cr d 83% and Cl p 11%) | 0.0124, 0.0119, 0.0215 | 0.0076 | 0.0073 | 0.0132 | weak |

At (0, 0, -0.5):

| ΔE (eV) | Spin | From | To | r² along x, y, z (Å²) | f along x | f along y | f along z | Kind |
| --- | --- | --- | --- | --- | --- | --- | --- | --- |
| 1.612 | 1 | V1 (Cr d 46%, Cu d 36% and Cl p 17%) | C1 (Cr d 85%) | 0.0190, 0.0015, 0.0029 | 0.0080 | 0.0006 | 0.0012 | weak |
| 1.773 | 1 | V1 (Cr d 46%, Cu d 36% and Cl p 17%) | C2 (Cr d 81% and Cl p 14%) | 0.0120, 0.0540, 0.0017 | 0.0056 | 0.0251 | 0.0008 | weak |
| 1.809 | 1 | V2 (Cr d 50%, Cu d 38% and Cl p 10%) | C1 (Cr d 85%) | 0.0036, 0.0112, 0.0172 | 0.0017 | 0.0053 | 0.0082 | weak |
| 1.970 | 1 | V2 (Cr d 50%, Cu d 38% and Cl p 10%) | C2 (Cr d 81% and Cl p 14%) | 0.0001, 0.0022, 0.0010 | 0.0000 | 0.0011 | 0.0005 | weak |
| 1.996 | 1 | V3 (Cu d 87%) | C1 (Cr d 85%) | 0.0004, 0.0134, 0.0061 | 0.0002 | 0.0070 | 0.0032 | weak |
| 2.041 | 1 | V4 (Cu d 86%) | C1 (Cr d 85%) | 0.0012, 0.0059, 0.0018 | 0.0007 | 0.0032 | 0.0009 | weak |
| 2.081 | 1 | V5 (Cu d 63% and Cr d 27%) | C1 (Cr d 85%) | 0.0181, 0.0057, 0.0493 | 0.0099 | 0.0031 | 0.0269 | weak |
| 2.157 | 1 | V3 (Cu d 87%) | C2 (Cr d 81% and Cl p 14%) | 0.0109, 0.0076, 0.0070 | 0.0062 | 0.0043 | 0.0040 | weak |
| 2.202 | 1 | V4 (Cu d 86%) | C2 (Cr d 81% and Cl p 14%) | 0.0015, 0.0045, 0.0023 | 0.0009 | 0.0026 | 0.0013 | weak |
| 2.242 | 1 | V5 (Cu d 63% and Cr d 27%) | C2 (Cr d 81% and Cl p 14%) | 0.0358, 0.0007, 0.0003 | 0.0210 | 0.0004 | 0.0002 | weak |
| 2.285 | 1 | V1 (Cr d 46%, Cu d 36% and Cl p 17%) | C3 (Ga s 69% and Cl p 13%) | 0.0279, 0.0613, 0.0001 | 0.0168 | 0.0368 | 0.0000 | weak |
| 2.298 | 1 | V6 (Cu d 86%) | C1 (Cr d 85%) | 0.0065, 0.0208, 0.0694 | 0.0039 | 0.0125 | 0.0419 | weak |

At (0.5, 0, 0.5):

| ΔE (eV) | Spin | From | To | r² along x, y, z (Å²) | f along x | f along y | f along z | Kind |
| --- | --- | --- | --- | --- | --- | --- | --- | --- |
| 1.681 | 1 | V1 (Cr d 64%, Cu d 22% and Cl p 12%) | C1 (Cr d 85% and Cl p 11%) | 0.0302, 0.0004, 0.0020 | 0.0133 | 0.0002 | 0.0009 | weak |
| 1.806 | 1 | V2 (Cr d 50%, Cu d 37% and Cl p 12%) | C1 (Cr d 85% and Cl p 11%) | 0.0086, 0.0024, 0.0045 | 0.0041 | 0.0011 | 0.0021 | weak |
| 1.853 | 1 | V1 (Cr d 64%, Cu d 22% and Cl p 12%) | C2 (Cr d 85%) | 0.0006, 0.0322, 0.0029 | 0.0003 | 0.0157 | 0.0014 | weak |
| 1.976 | 1 | V3 (Cu d 85%) | C1 (Cr d 85% and Cl p 11%) | 0.0160, 0.0040, 0.0059 | 0.0083 | 0.0021 | 0.0031 | weak |
| 1.978 | 1 | V2 (Cr d 50%, Cu d 37% and Cl p 12%) | C2 (Cr d 85%) | 0.0001, 0.0044, 0.0018 | 0.0001 | 0.0023 | 0.0009 | weak |
| 2.029 | 1 | V4 (Cu d 69% and Cr d 20%) | C1 (Cr d 85% and Cl p 11%) | 0.0030, 0.0191, 0.0432 | 0.0016 | 0.0101 | 0.0230 | weak |
| 2.110 | 1 | V5 (Cu d 88%) | C1 (Cr d 85% and Cl p 11%) | 0.0286, 0.0011, 0.0127 | 0.0158 | 0.0006 | 0.0070 | weak |
| 2.148 | 1 | V3 (Cu d 85%) | C2 (Cr d 85%) | 0.0125, 0.0000, 0.0133 | 0.0070 | 0.0000 | 0.0075 | weak |
| 2.165 | 1 | V6 (Cu d 90%) | C1 (Cr d 85% and Cl p 11%) | 0.0544, 0.0107, 0.0006 | 0.0309 | 0.0061 | 0.0003 | weak |
| 2.201 | 1 | V4 (Cu d 69% and Cr d 20%) | C2 (Cr d 85%) | 0.0235, 0.0138, 0.0034 | 0.0136 | 0.0080 | 0.0019 | weak |
| 2.277 | 1 | V7 (Cu d 67% and Cr d 24%) | C1 (Cr d 85% and Cl p 11%) | 0.1503, 0.0030, 0.0003 | 0.0898 | 0.0018 | 0.0002 | allowed |
| 2.282 | 1 | V5 (Cu d 88%) | C2 (Cr d 85%) | 0.0074, 0.0075, 0.0000 | 0.0044 | 0.0045 | 0.0000 | weak |

At Γ:

| ΔE (eV) | Spin | From | To | r² along x, y, z (Å²) | f along x | f along y | f along z | Kind |
| --- | --- | --- | --- | --- | --- | --- | --- | --- |
| 1.613 | 1 | V1 (Cr d 46%, Cu d 36% and Cl p 17%) | C1 (Cr d 86%) | 0.0207, 0.0070, 0.0036 | 0.0088 | 0.0030 | 0.0015 | weak |
| 1.769 | 1 | V1 (Cr d 46%, Cu d 36% and Cl p 17%) | C2 (Cr d 81% and Cl p 14%) | 0.0109, 0.0567, 0.0032 | 0.0050 | 0.0263 | 0.0015 | weak |
| 1.812 | 1 | V2 (Cr d 52%, Cu d 36% and Cl p 10%) | C1 (Cr d 86%) | 0.0041, 0.0105, 0.0028 | 0.0019 | 0.0050 | 0.0013 | weak |
| 1.967 | 1 | V2 (Cr d 52%, Cu d 36% and Cl p 10%) | C2 (Cr d 81% and Cl p 14%) | 0.0001, 0.0045, 0.0008 | 0.0000 | 0.0024 | 0.0004 | weak |
| 1.999 | 1 | V3 (Cu d 87%) | C1 (Cr d 86%) | 0.0000, 0.0033, 0.0155 | 0.0000 | 0.0018 | 0.0081 | weak |
| 2.044 | 1 | V4 (Cu d 87%) | C1 (Cr d 86%) | 0.0011, 0.0024, 0.0003 | 0.0006 | 0.0013 | 0.0002 | weak |
| 2.093 | 1 | V5 (Cu d 64% and Cr d 26%) | C1 (Cr d 86%) | 0.0198, 0.0009, 0.0166 | 0.0109 | 0.0005 | 0.0091 | weak |
| 2.154 | 1 | V3 (Cu d 87%) | C2 (Cr d 81% and Cl p 14%) | 0.0065, 0.0092, 0.0083 | 0.0037 | 0.0052 | 0.0047 | weak |
| 2.200 | 1 | V4 (Cu d 87%) | C2 (Cr d 81% and Cl p 14%) | 0.0017, 0.0031, 0.0018 | 0.0010 | 0.0018 | 0.0010 | weak |
| 2.249 | 1 | V5 (Cu d 64% and Cr d 26%) | C2 (Cr d 81% and Cl p 14%) | 0.0349, 0.0010, 0.0003 | 0.0206 | 0.0006 | 0.0002 | weak |
| 2.303 | 1 | V6 (Cu d 86%) | C1 (Cr d 86%) | 0.0034, 0.0197, 0.0529 | 0.0020 | 0.0119 | 0.0320 | weak |
| 2.367 | 1 | V1 (Cr d 46%, Cu d 36% and Cl p 17%) | C3 (Ga s 71% and Cl p 14%) | 0.0219, 0.0922, 0.0122 | 0.0136 | 0.0573 | 0.0076 | allowed |

The lowest transition, at (-0.2, 0.2, 0.5), goes from Cr d 51%, Cu d 32% and Cl p 15% to Cr d 83% and Cl p 11%. It is weak, with f = 0.012 along x. The lowest allowed one at the points listed lies 0.670 eV higher, at (0.5, 0, 0.5).

#### The spectrum

These are rows of VASP's imaginary part, every 0.1 eV and then every 0.5, on the 5×5×2 mesh, from just under the gap, before any shift.

```
  frequency dependent IMAGINARY DIELECTRIC FUNCTION (independent particle, no local field effects) density-density
     E(ev)      X         Y         Z        XY        YZ        ZX
    1.400000    0.000000    0.000000    0.000000    0.000000    0.000000    0.000000
    1.500000    0.000000    0.000000    0.000000    0.000000    0.000000    0.000000
    1.600000    0.000000    0.000000    0.000000    0.000000    0.000000    0.000000
    1.700000    0.155620    0.087952    0.078695   -0.017116   -0.038918    0.054773
    1.800000    0.303212    0.297565    0.108942   -0.090539    0.017814   -0.046067
    1.900000    0.007621    0.014426    0.001549   -0.004172   -0.001596   -0.000494
    2.000000    0.602831    0.274982    0.531075    0.070280   -0.216190   -0.051844
    2.100000    0.109282    0.113989    0.260112   -0.068578   -0.129830    0.094565
    2.200000    0.657646    0.316249    0.397704   -0.162337   -0.124724   -0.079306
    2.300000    0.602603    0.288103    0.366324    0.053082   -0.251231   -0.052286
    2.400000    0.509492    0.425003    0.543778   -0.001804   -0.256745   -0.301692
    2.500000    0.138493    0.125811    0.133406   -0.047035   -0.025499   -0.064575
    2.600000    0.324721    0.230642    0.106785   -0.102661   -0.039327    0.016953
    2.700000    0.448440    0.223641    0.199457   -0.117152   -0.002811   -0.019061
    2.800000    0.214842    0.374024    0.370647   -0.026724    0.014478    0.038060
    2.900000    0.334629    0.467945    0.355028   -0.011394    0.127526    0.035287
    3.000000    0.721636    0.697254    0.665281    0.045546    0.150516   -0.000389
    3.100000    0.982795    1.215445    1.297915    0.158412    0.308454    0.106632
    3.200000    0.600862    0.950286    0.898879   -0.097631    0.384605   -0.098010
    3.300000    0.295335    0.292270    0.557661   -0.033276    0.020858   -0.060723
    3.400000    0.392353    0.401398    0.852114    0.040321    0.003974   -0.104470
    3.500000    0.497561    0.463280    1.272955    0.152040   -0.050152   -0.133311
    3.600000    0.269863    0.286140    0.336198    0.035711   -0.026746    0.027766
    3.700000    0.482948    0.563029    0.752226   -0.003818    0.072966    0.158924
    3.800000    0.394412    0.408612    0.627165   -0.045202    0.050677    0.030184
    3.900000    0.596523    0.722408    0.798800   -0.042250    0.011203    0.042706
    4.000000    0.878606    1.044202    0.540935   -0.099917    0.007235   -0.051292
    4.100000    1.199579    1.015761    0.569466   -0.176823   -0.003710   -0.016129
    4.200000    1.111659    0.843729    0.492796    0.001310    0.009526    0.059142
    4.300000    1.178708    1.178850    0.586958    0.046130   -0.043766   -0.069833
    4.400000    0.901689    0.984590    0.746327   -0.003985   -0.110334   -0.013876
    4.500000    0.686205    0.971195    1.107626   -0.010700   -0.044458    0.063278
    4.600000    0.583640    0.793779    1.753398   -0.023495    0.051346    0.083545
    4.700000    0.833556    0.765192    3.866048    0.028952    0.387901    0.310699
    4.800000    1.042849    0.891494   11.630535   -0.085898    0.790034    0.030371
    4.900000    1.509394    1.097555    3.882818   -0.218598    0.211985   -0.140717
    5.000000    1.210040    1.049956    0.833590   -0.110027   -0.130717   -0.026707
    5.100000    1.179460    0.898605    0.703107    0.091253   -0.113304    0.025726
    5.200000    0.970824    0.988812    0.822778   -0.073865   -0.149858   -0.072313
    5.300000    1.095414    0.884509    0.929466   -0.062860   -0.105181   -0.132764
    5.400000    1.385289    0.836984    0.629042   -0.293363   -0.015118   -0.106062
    5.500000    2.168570    1.331239    1.235137   -0.490564   -0.201282   -0.267340
    5.600000    2.445528    1.344419    0.846127   -0.397623   -0.310705   -0.000156
    5.700000    2.723750    1.699816    1.083251   -0.305036   -0.096323   -0.177568
    5.800000    4.798602    4.313222    1.060888   -0.196587   -0.377471    0.034971
    5.900000    3.160017    4.160754    0.960487   -0.012965   -0.142969    0.156259
    6.000000    2.995671    3.190446    1.390908    0.101679   -0.135091    0.137932
    6.100000    2.414438    3.104926    1.597697    0.513716    0.240564    0.196135
    6.200000    1.919338    2.002675    1.543713    0.123953   -0.068566    0.030152
    6.300000    2.036675    2.205494    1.712864    0.011259   -0.000983    0.126458
    6.400000    2.641083    2.366601    1.746412    0.033172    0.007111    0.074000
    6.500000    2.513025    2.729578    1.998700   -0.007190   -0.102234   -0.011764
    6.600000    2.672445    2.699273    2.099031   -0.130805   -0.330510   -0.010535
    6.700000    2.816272    2.833528    2.247277   -0.175050   -0.239638   -0.135467
    6.800000    3.038751    2.816361    2.814923   -0.315740   -0.208578   -0.154240
    6.900000    3.120866    3.177840    2.921609   -0.055661   -0.214715   -0.205109
    7.000000    3.387904    3.468390    2.871800    0.068647   -0.317907   -0.087394
    7.100000    3.571325    3.528694    2.515987   -0.459219   -0.031639   -0.014506
    7.200000    3.551517    3.530239    2.525283   -0.334946    0.088792   -0.247314
    7.300000    4.038096    3.728136    2.827204   -0.302128   -0.199934   -0.027728
    7.400000    4.043497    3.292651    2.857174   -0.295604   -0.024686   -0.102148
    7.500000    4.256522    3.823914    2.823120   -0.123455   -0.030672    0.130144
    7.600000    4.773767    4.493375    3.082651    0.084497   -0.210037    0.060622
    7.700000    4.825966    4.468138    2.893160    0.192259   -0.158214    0.039907
    7.800000    4.298132    4.324829    2.823392    0.255202   -0.026519    0.164772
    7.900000    4.353202    4.371765    2.755864    0.125882   -0.081730    0.021542
    8.000000    3.910115    4.740646    2.651544    0.527306    0.093370    0.098969
    8.100000    3.126324    3.863470    2.565932    0.298066    0.097814    0.070202
    8.200000    3.220622    3.470303    2.564760    0.037946    0.101808   -0.011797
    8.300000    3.043111    3.090544    2.660483   -0.008831   -0.027668   -0.033224
    8.400000    2.935304    3.136434    2.674487   -0.104495    0.074034   -0.139683
    8.500000    3.196266    3.228827    2.880512    0.041820    0.118333   -0.097863
    8.600000    3.372633    3.470058    3.357839    0.090358    0.159735    0.153532
    8.700000    3.672601    3.492236    3.465433   -0.081185    0.056059    0.073615
    8.800000    3.428314    3.422861    3.723171   -0.056385    0.134673   -0.139009
    8.900000    3.188471    3.210583    3.282208   -0.003266   -0.017548    0.015808
    9.000000    3.516676    3.736078    3.708703   -0.070206   -0.024275    0.032987
    9.100000    3.801033    3.433234    3.347639   -0.129329    0.022391    0.002950
    9.200000    4.196539    4.025612    3.464872   -0.055797   -0.031506   -0.149584
    9.300000    4.286399    4.028489    3.672486   -0.138391   -0.069486   -0.055881
    9.400000    4.155054    4.240304    3.556582    0.011020   -0.101225    0.021392
    9.500000    4.495029    4.140492    3.623347   -0.174594   -0.044455    0.093246
    9.600000    4.385569    3.985127    3.226923   -0.062336   -0.078464    0.025649
    9.700000    4.774841    4.407897    3.568226    0.062618   -0.145895   -0.044054
    9.800000    4.421217    4.324518    3.404540    0.072770   -0.171509    0.145925
    9.900000    4.307929    4.148653    3.430140   -0.022460   -0.042710   -0.020186
   10.000000    4.220331    4.083465    3.401160   -0.002626    0.020845    0.090700
   10.100000    4.071067    3.979366    3.453756    0.091252    0.185510   -0.118655
   10.200000    4.194141    4.072165    3.502312    0.152923    0.170479    0.089901
   10.300000    3.722503    3.890178    3.410490    0.190868    0.014132   -0.024638
   10.400000    4.043223    4.067726    3.292032    0.161028   -0.026847   -0.111042
   10.500000    3.934663    3.988504    3.517415    0.005510   -0.102262   -0.100025
   10.600000    3.851630    4.093033    3.569186   -0.067531   -0.205870   -0.159184
   10.700000    3.678691    3.772361    3.558956    0.021513   -0.153182   -0.094575
   10.800000    3.795915    3.816777    3.573429   -0.017685   -0.158641   -0.012733
   10.900000    3.762212    3.870350    3.885388    0.020672   -0.245889    0.040667
   11.000000    3.715147    3.759547    3.426168   -0.050258   -0.160215   -0.087403
   11.100000    3.661121    3.615121    3.457824   -0.113309   -0.142711   -0.155341
   11.200000    3.391174    3.515758    3.315223   -0.132797   -0.122649   -0.084722
   11.300000    3.663877    3.476145    3.484659   -0.151495   -0.183714   -0.103586
   11.400000    3.585600    3.324472    3.493207   -0.053951   -0.078636   -0.067783
   11.500000    3.344837    3.120493    3.281751   -0.092069   -0.085509   -0.085035
   11.600000    3.684834    3.314015    3.517937   -0.009287   -0.104481   -0.021777
   12.000000    3.522307    3.553512    3.408983   -0.016813   -0.114603   -0.095559
   12.500000    3.422806    3.379007    3.167036    0.019291    0.012494    0.017423
   13.000000    3.095441    2.895849    3.138530   -0.178235    0.063673   -0.072369
   13.500000    2.438326    2.488945    2.545661    0.031378    0.060229   -0.066897
   14.000000    2.157732    2.286685    2.297067    0.003922    0.023269   -0.008101
   14.500000    1.928157    1.945765    2.245622    0.004941    0.023318    0.097033
   15.000000    1.632088    1.583947    1.865641   -0.015711    0.030943    0.048943
   15.500000    1.380456    1.305577    1.547224   -0.010174   -0.030900    0.047140
   16.000000    1.166280    1.088124    1.396354    0.017477   -0.015624    0.001657
   16.500000    1.117340    1.051238    1.309794   -0.004913   -0.004327   -0.000899
   17.000000    0.981363    0.946681    1.230288   -0.027440    0.018815   -0.036543
   17.500000    0.828153    0.843971    1.020362    0.000389    0.020197   -0.010676
   18.000000    0.768440    0.798065    0.966484    0.007553    0.040582    0.004432
   18.500000    0.733277    0.799375    0.938021    0.035717    0.038240    0.052884
   19.000000    0.689796    0.778928    0.812186    0.031511    0.032899    0.029461
   19.500000    0.697843    0.736282    0.723902    0.035243    0.040667    0.038201
   20.000000    0.590868    0.646773    0.611690    0.016865    0.017617    0.013847
   20.500000    0.540708    0.581125    0.554921    0.036084    0.017016    0.010687
   21.000000    0.505950    0.504625    0.510018    0.028165    0.001559    0.015869
   21.500000    0.442819    0.444773    0.445936    0.023685    0.000794    0.009979
   22.000000    0.387992    0.414608    0.422480    0.005561    0.021877   -0.002696
   22.500000    0.356920    0.347494    0.388712   -0.003790    0.015849    0.004350
```

Every transition under 30 eV was moved up by the 1.527 eV that brings the gap to HSE06's, with its dipole kept, and ε₁ was found again. That takes the mean static permittivity from 3.74 to 3.29, with principal values from 3.21 to 3.37.

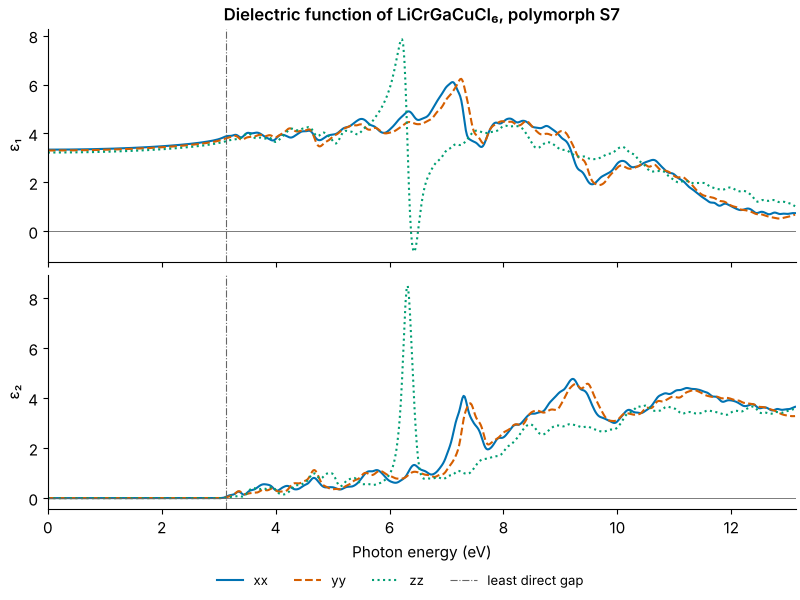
The real (top) and imaginary (bottom) diagonal parts of the dielectric tensor from independent transitions in r²SCAN+rVV10+U, moved up by 1.53 eV to HSE06's gap, smoothed by 0.05 eV.

The table gives the tensor that results, in the axes above, each value as a mean over 0.02 eV. The complex index is n + ik = √ε, the absorption coefficient is α = 4πk/λ, and the reflectance face on is |(√ε − 1)/(√ε + 1)|². In the table n, k and α are those of the mean of the tensor's diagonal, and R is the mean over its three principal polarisations.

| Energy (eV) | ε₁ xx | ε₁ yy | ε₁ zz | ε₁ xy | ε₁ xz | ε₁ yz | ε₂ xx | ε₂ yy | ε₂ zz | ε₂ xy | ε₂ xz | ε₂ yz | n | k | α (1/µm) | R (%) |
| --- | --- | --- | --- | --- | --- | --- | --- | --- | --- | --- | --- | --- | --- | --- | --- | --- |
| 0.0 | 3.34 | 3.30 | 3.22 | -0.04 | -0.01 | -0.03 | 0.00 | 0.00 | 0.00 | 0.00 | 0.00 | 0.00 | 1.813 | 0.000 | 0.00 | 8.4 |
| 0.5 | 3.35 | 3.31 | 3.23 | -0.04 | -0.02 | -0.03 | 0.00 | 0.00 | 0.00 | 0.00 | 0.00 | 0.00 | 1.815 | 0.000 | 0.00 | 8.4 |
| 1.0 | 3.37 | 3.33 | 3.25 | -0.04 | -0.02 | -0.03 | 0.00 | 0.00 | 0.00 | 0.00 | 0.00 | 0.00 | 1.821 | 0.000 | 0.00 | 8.5 |
| 1.5 | 3.41 | 3.37 | 3.29 | -0.05 | -0.02 | -0.03 | 0.00 | 0.00 | 0.00 | 0.00 | 0.00 | 0.00 | 1.833 | 0.000 | 0.00 | 8.6 |
| 2.0 | 3.48 | 3.43 | 3.35 | -0.05 | -0.02 | -0.03 | 0.00 | 0.00 | 0.00 | 0.00 | 0.00 | 0.00 | 1.850 | 0.000 | 0.00 | 8.9 |
| 2.2 | 3.51 | 3.47 | 3.39 | -0.05 | -0.02 | -0.04 | 0.00 | 0.00 | 0.00 | 0.00 | 0.00 | 0.00 | 1.859 | 0.000 | 0.00 | 9.0 |
| 2.3 | 3.53 | 3.49 | 3.40 | -0.05 | -0.02 | -0.04 | 0.00 | 0.00 | 0.00 | 0.00 | 0.00 | 0.00 | 1.864 | 0.000 | 0.00 | 9.1 |
| 2.4 | 3.55 | 3.51 | 3.42 | -0.06 | -0.02 | -0.04 | 0.00 | 0.00 | 0.00 | 0.00 | 0.00 | 0.00 | 1.869 | 0.000 | 0.00 | 9.2 |
| 2.5 | 3.57 | 3.53 | 3.45 | -0.06 | -0.02 | -0.04 | 0.00 | 0.00 | 0.00 | 0.00 | 0.00 | 0.00 | 1.875 | 0.000 | 0.00 | 9.3 |
| 2.6 | 3.60 | 3.55 | 3.47 | -0.06 | -0.02 | -0.04 | 0.00 | 0.00 | 0.00 | 0.00 | 0.00 | 0.00 | 1.882 | 0.000 | 0.00 | 9.4 |
| 2.7 | 3.63 | 3.58 | 3.50 | -0.06 | -0.02 | -0.04 | 0.00 | 0.00 | 0.00 | 0.00 | 0.00 | 0.00 | 1.890 | 0.000 | 0.00 | 9.5 |
| 2.8 | 3.67 | 3.61 | 3.53 | -0.07 | -0.02 | -0.05 | 0.00 | 0.00 | 0.00 | 0.00 | 0.00 | 0.00 | 1.898 | 0.000 | 0.00 | 9.6 |
| 2.9 | 3.71 | 3.65 | 3.56 | -0.07 | -0.02 | -0.05 | 0.00 | 0.00 | 0.00 | 0.00 | 0.00 | 0.00 | 1.908 | 0.000 | 0.00 | 9.8 |
| 3.0 | 3.76 | 3.70 | 3.61 | -0.08 | -0.02 | -0.06 | 0.00 | 0.00 | 0.00 | 0.00 | 0.00 | 0.00 | 1.921 | 0.000 | 0.00 | 9.9 |
| 3.1 | 3.85 | 3.77 | 3.66 | -0.10 | -0.01 | -0.07 | 0.00 | 0.00 | 0.00 | 0.00 | 0.00 | 0.00 | 1.940 | 0.000 | 0.00 | 10.2 |
| 3.2 | 3.90 | 3.84 | 3.75 | -0.09 | -0.03 | -0.09 | 0.16 | 0.09 | 0.04 | -0.05 | 0.06 | -0.02 | 1.957 | 0.025 | 0.80 | 10.5 |
| 3.3 | 4.06 | 4.00 | 3.79 | -0.14 | -0.08 | -0.05 | 0.12 | 0.17 | 0.03 | -0.05 | -0.02 | 0.02 | 1.988 | 0.026 | 0.87 | 10.9 |
| 3.4 | 3.65 | 3.53 | 3.76 | -0.03 | -0.03 | -0.06 | 0.10 | 0.20 | 0.03 | -0.03 | 0.00 | -0.03 | 1.910 | 0.029 | 0.99 | 9.8 |
| 3.5 | 4.21 | 3.89 | 4.14 | -0.06 | -0.04 | -0.22 | 0.22 | 0.27 | 0.19 | -0.02 | -0.03 | 0.02 | 2.021 | 0.056 | 2.00 | 11.4 |
| 3.6 | 3.93 | 3.90 | 3.86 | -0.18 | -0.08 | -0.07 | 0.30 | 0.30 | 0.67 | -0.12 | 0.20 | -0.38 | 1.976 | 0.107 | 3.89 | 11.0 |
| 3.7 | 4.06 | 3.99 | 3.81 | -0.11 | -0.01 | -0.10 | 0.35 | 0.11 | 0.21 | -0.06 | -0.13 | -0.03 | 1.988 | 0.056 | 2.10 | 11.0 |
| 3.8 | 3.98 | 3.84 | 3.74 | 0.08 | -0.15 | 0.03 | 0.66 | 0.43 | 0.53 | -0.09 | 0.03 | -0.34 | 1.969 | 0.138 | 5.31 | 10.9 |
| 3.9 | 3.76 | 4.06 | 3.95 | -0.05 | -0.13 | -0.04 | 0.65 | 0.38 | 0.45 | -0.08 | -0.25 | -0.15 | 1.984 | 0.124 | 4.92 | 11.1 |
| 4.0 | 3.67 | 3.71 | 3.47 | -0.04 | 0.12 | 0.27 | 0.16 | 0.24 | 0.24 | -0.06 | -0.07 | -0.11 | 1.903 | 0.057 | 2.29 | 9.7 |
| 4.1 | 4.02 | 4.03 | 3.83 | -0.10 | 0.13 | 0.10 | 0.49 | 0.27 | 0.17 | -0.15 | -0.05 | -0.03 | 1.992 | 0.078 | 3.25 | 11.1 |
| 4.2 | 3.93 | 4.14 | 4.08 | -0.01 | 0.03 | 0.11 | 0.70 | 0.16 | 0.16 | -0.16 | -0.10 | 0.05 | 2.014 | 0.085 | 3.62 | 11.5 |
| 4.3 | 3.75 | 3.97 | 4.17 | 0.21 | 0.09 | 0.22 | 0.35 | 0.60 | 0.47 | -0.12 | -0.05 | -0.11 | 1.993 | 0.119 | 5.20 | 11.2 |
| 4.4 | 3.99 | 3.99 | 3.99 | 0.10 | 0.00 | 0.19 | 0.35 | 0.53 | 0.47 | -0.04 | 0.04 | 0.13 | 2.001 | 0.113 | 5.02 | 11.3 |
| 4.5 | 4.12 | 4.08 | 4.20 | 0.08 | -0.05 | 0.10 | 0.58 | 0.79 | 0.73 | 0.02 | 0.03 | 0.17 | 2.040 | 0.172 | 7.85 | 12.0 |
| 4.6 | 4.28 | 4.35 | 4.49 | 0.06 | -0.01 | 0.14 | 0.53 | 0.71 | 0.72 | 0.03 | 0.03 | 0.12 | 2.097 | 0.156 | 7.29 | 12.8 |
| 4.7 | 3.76 | 3.67 | 3.91 | -0.12 | -0.05 | 0.01 | 0.98 | 1.44 | 1.11 | 0.00 | -0.08 | 0.53 | 1.968 | 0.299 | 14.24 | 11.7 |
| 4.8 | 3.62 | 3.37 | 3.98 | 0.02 | 0.02 | -0.31 | 0.53 | 0.58 | 0.60 | -0.02 | -0.04 | 0.12 | 1.917 | 0.149 | 7.23 | 10.1 |
| 4.9 | 3.91 | 3.67 | 3.83 | 0.00 | -0.04 | -0.06 | 0.48 | 0.57 | 1.03 | 0.03 | -0.15 | -0.08 | 1.958 | 0.176 | 8.74 | 10.9 |
| 5.0 | 3.96 | 3.94 | 3.77 | 0.03 | 0.08 | -0.08 | 0.46 | 0.29 | 1.06 | 0.06 | -0.18 | -0.04 | 1.978 | 0.153 | 7.75 | 11.1 |
| 5.1 | 4.01 | 3.96 | 3.63 | -0.14 | 0.14 | -0.04 | 0.36 | 0.33 | 0.36 | 0.06 | -0.02 | 0.02 | 1.968 | 0.090 | 4.65 | 10.7 |
| 5.2 | 4.27 | 4.24 | 4.16 | -0.13 | 0.11 | 0.03 | 0.41 | 0.45 | 0.60 | -0.01 | 0.08 | -0.01 | 2.058 | 0.118 | 6.23 | 12.1 |
| 5.3 | 4.24 | 4.23 | 3.98 | -0.11 | -0.01 | 0.16 | 0.43 | 0.50 | 0.72 | -0.06 | 0.07 | -0.12 | 2.042 | 0.135 | 7.24 | 11.9 |
| 5.4 | 4.48 | 4.26 | 3.93 | -0.11 | -0.04 | -0.22 | 0.53 | 0.81 | 0.93 | -0.06 | 0.05 | 0.13 | 2.063 | 0.183 | 10.04 | 12.4 |
| 5.5 | 4.64 | 4.49 | 4.09 | -0.10 | -0.03 | -0.09 | 0.81 | 0.86 | 0.50 | -0.18 | -0.03 | 0.04 | 2.106 | 0.172 | 9.58 | 12.9 |
| 5.6 | 4.54 | 4.13 | 4.27 | -0.05 | 0.00 | -0.09 | 1.07 | 1.02 | 0.57 | -0.15 | 0.00 | 0.05 | 2.088 | 0.212 | 12.02 | 12.8 |
| 5.7 | 4.34 | 4.17 | 4.46 | 0.09 | 0.03 | -0.04 | 0.89 | 0.83 | 0.47 | -0.08 | 0.00 | 0.01 | 2.087 | 0.175 | 10.12 | 12.7 |
| 5.8 | 4.14 | 4.20 | 4.82 | 0.03 | -0.06 | -0.08 | 1.07 | 1.12 | 0.59 | 0.02 | -0.03 | 0.01 | 2.105 | 0.220 | 12.92 | 13.2 |
| 5.9 | 4.03 | 4.00 | 5.24 | -0.03 | 0.04 | -0.01 | 0.91 | 1.12 | 0.68 | 0.01 | -0.02 | -0.16 | 2.114 | 0.213 | 12.72 | 13.2 |
| 6.0 | 4.19 | 4.10 | 5.85 | -0.05 | 0.08 | 0.14 | 0.65 | 0.91 | 0.93 | -0.05 | 0.05 | -0.07 | 2.179 | 0.191 | 11.60 | 13.9 |
| 6.1 | 4.37 | 4.12 | 6.73 | -0.07 | 0.02 | 0.21 | 0.58 | 0.74 | 1.47 | -0.05 | 0.05 | 0.00 | 2.262 | 0.206 | 12.72 | 15.0 |
| 6.2 | 4.68 | 4.24 | 7.79 | -0.07 | 0.08 | 0.21 | 0.74 | 0.76 | 3.35 | -0.04 | 0.17 | 0.33 | 2.384 | 0.339 | 21.29 | 17.1 |
| 6.3 | 4.96 | 4.47 | 6.27 | -0.12 | -0.23 | 0.00 | 0.81 | 0.82 | 13.03 | -0.05 | 0.18 | 0.85 | 2.489 | 0.981 | 62.67 | 23.1 |
| 6.4 | 4.87 | 4.45 | -0.99 | -0.10 | -0.18 | -0.56 | 1.27 | 1.02 | 5.75 | -0.21 | -0.09 | 0.27 | 1.822 | 0.736 | 47.76 | 22.1 |
| 6.5 | 4.53 | 4.38 | 0.06 | 0.00 | 0.03 | -0.47 | 1.12 | 0.97 | 1.07 | -0.09 | -0.07 | -0.10 | 1.755 | 0.300 | 19.79 | 14.7 |
| 6.6 | 4.66 | 4.39 | 1.78 | 0.10 | 0.02 | -0.23 | 1.06 | 0.91 | 0.71 | -0.05 | -0.08 | -0.12 | 1.914 | 0.233 | 15.59 | 10.2 |
| 6.7 | 4.82 | 4.59 | 2.37 | -0.17 | -0.11 | -0.18 | 0.88 | 0.95 | 0.75 | 0.04 | 0.04 | -0.08 | 1.993 | 0.217 | 14.73 | 11.3 |
| 6.8 | 5.21 | 4.82 | 2.86 | -0.13 | 0.03 | -0.22 | 1.07 | 0.74 | 0.92 | -0.08 | -0.28 | -0.09 | 2.085 | 0.218 | 15.01 | 12.7 |
| 6.9 | 5.55 | 4.91 | 2.86 | -0.28 | 0.02 | -0.19 | 1.35 | 1.01 | 0.84 | -0.21 | -0.03 | -0.07 | 2.121 | 0.251 | 17.57 | 13.2 |
| 7.0 | 6.17 | 5.55 | 3.53 | -0.23 | -0.02 | -0.26 | 1.78 | 1.11 | 0.83 | -0.42 | -0.13 | -0.09 | 2.271 | 0.273 | 19.39 | 15.4 |
| 7.1 | 6.18 | 5.60 | 3.42 | -0.02 | 0.19 | -0.35 | 2.19 | 1.38 | 0.87 | -0.47 | -0.06 | -0.23 | 2.275 | 0.325 | 23.42 | 15.7 |
| 7.2 | 5.20 | 5.82 | 3.51 | 0.24 | -0.03 | 0.02 | 3.29 | 1.84 | 1.31 | -0.40 | -0.10 | -0.18 | 2.252 | 0.477 | 34.80 | 16.6 |
| 7.3 | 5.08 | 6.49 | 3.61 | 0.64 | 0.10 | -0.04 | 5.58 | 4.01 | 0.98 | -0.29 | 0.14 | -0.35 | 2.369 | 0.744 | 55.04 | 20.2 |
| 7.4 | 4.03 | 5.53 | 3.88 | 0.21 | 0.14 | -0.04 | 3.44 | 4.33 | 0.93 | 0.23 | 0.20 | -0.09 | 2.215 | 0.654 | 49.08 | 17.7 |
| 7.5 | 3.75 | 3.99 | 4.16 | 0.25 | 0.12 | 0.06 | 2.72 | 3.05 | 1.23 | 0.07 | 0.06 | -0.13 | 2.070 | 0.563 | 42.81 | 15.3 |
| 7.6 | 3.37 | 3.89 | 4.07 | 0.34 | -0.05 | 0.14 | 2.68 | 3.20 | 1.56 | 0.38 | 0.27 | 0.16 | 2.036 | 0.608 | 46.87 | 15.3 |
| 7.7 | 3.86 | 3.77 | 3.97 | -0.15 | -0.12 | -0.17 | 1.74 | 1.81 | 1.55 | 0.15 | 0.05 | -0.03 | 2.012 | 0.422 | 32.93 | 13.0 |
| 7.8 | 4.30 | 4.25 | 4.07 | -0.14 | -0.10 | -0.07 | 1.97 | 2.27 | 1.64 | 0.08 | 0.17 | -0.04 | 2.104 | 0.466 | 36.82 | 14.6 |
| 7.9 | 4.44 | 4.35 | 4.11 | -0.11 | -0.27 | -0.14 | 2.52 | 2.34 | 1.66 | 0.02 | 0.14 | -0.03 | 2.136 | 0.509 | 40.75 | 15.4 |
| 8.0 | 4.54 | 4.52 | 4.41 | -0.07 | -0.24 | -0.25 | 2.37 | 2.73 | 1.88 | -0.09 | 0.01 | -0.13 | 2.185 | 0.532 | 43.16 | 16.2 |
| 8.1 | 4.57 | 4.42 | 4.19 | -0.15 | -0.15 | -0.24 | 2.69 | 2.71 | 2.17 | -0.07 | -0.10 | -0.31 | 2.175 | 0.580 | 47.59 | 16.4 |
| 8.2 | 4.39 | 4.30 | 4.30 | -0.06 | -0.14 | 0.00 | 3.06 | 3.06 | 2.38 | -0.17 | -0.24 | -0.39 | 2.180 | 0.650 | 54.05 | 17.3 |
| 8.3 | 4.53 | 4.24 | 4.33 | -0.05 | -0.05 | 0.00 | 2.84 | 2.88 | 2.53 | -0.26 | -0.15 | -0.24 | 2.182 | 0.630 | 52.96 | 17.1 |
| 8.4 | 4.47 | 4.62 | 3.99 | 0.17 | -0.02 | 0.18 | 3.24 | 3.18 | 2.99 | -0.06 | -0.29 | -0.40 | 2.207 | 0.711 | 60.53 | 18.2 |
| 8.5 | 4.23 | 4.24 | 3.52 | -0.04 | 0.03 | 0.13 | 3.29 | 3.33 | 2.97 | 0.04 | -0.19 | -0.36 | 2.135 | 0.749 | 64.53 | 17.8 |
| 8.6 | 4.36 | 4.08 | 3.36 | -0.35 | 0.13 | 0.30 | 3.47 | 3.56 | 2.63 | -0.21 | -0.09 | -0.07 | 2.123 | 0.759 | 66.16 | 17.7 |
| 8.7 | 4.22 | 3.96 | 3.51 | -0.01 | 0.05 | 0.15 | 3.30 | 3.31 | 2.43 | -0.26 | -0.20 | 0.05 | 2.100 | 0.717 | 63.21 | 17.0 |
| 8.8 | 4.30 | 4.01 | 3.64 | 0.15 | 0.12 | 0.10 | 3.81 | 3.60 | 2.76 | -0.37 | 0.02 | -0.15 | 2.147 | 0.789 | 70.41 | 18.4 |
| 8.9 | 4.13 | 3.75 | 3.51 | 0.25 | 0.13 | -0.01 | 4.08 | 3.66 | 3.03 | -0.33 | -0.12 | 0.05 | 2.124 | 0.845 | 76.20 | 18.9 |
| 9.0 | 3.87 | 4.23 | 3.33 | 0.38 | 0.19 | 0.02 | 4.43 | 3.86 | 2.96 | -0.13 | 0.12 | 0.01 | 2.140 | 0.877 | 79.96 | 19.4 |
| 9.1 | 3.87 | 4.20 | 3.44 | 0.31 | 0.08 | -0.03 | 4.43 | 4.09 | 2.91 | 0.14 | 0.09 | -0.13 | 2.149 | 0.886 | 81.73 | 19.6 |
| 9.2 | 3.28 | 3.67 | 3.13 | 0.21 | 0.02 | 0.00 | 4.89 | 4.37 | 3.03 | 0.08 | 0.15 | -0.07 | 2.080 | 0.984 | 91.78 | 20.3 |
| 9.3 | 2.37 | 2.89 | 3.02 | 0.23 | 0.02 | 0.12 | 4.49 | 4.74 | 2.98 | -0.03 | 0.11 | -0.14 | 1.959 | 1.038 | 97.89 | 20.4 |
| 9.4 | 2.42 | 2.97 | 3.04 | 0.25 | -0.06 | 0.16 | 4.36 | 4.35 | 2.78 | 0.03 | 0.12 | -0.20 | 1.944 | 0.985 | 93.83 | 19.4 |
| 9.5 | 1.86 | 2.33 | 2.82 | 0.31 | -0.03 | 0.31 | 4.02 | 4.69 | 2.87 | 0.33 | 0.04 | -0.08 | 1.850 | 1.043 | 100.44 | 19.8 |
| 9.6 | 1.83 | 1.99 | 2.85 | -0.04 | -0.01 | 0.26 | 3.54 | 4.03 | 2.77 | 0.26 | 0.04 | 0.01 | 1.778 | 0.969 | 94.24 | 18.1 |
| 9.7 | 2.20 | 1.87 | 2.95 | -0.24 | -0.10 | 0.14 | 3.13 | 3.43 | 2.58 | 0.09 | 0.07 | 0.13 | 1.757 | 0.867 | 85.21 | 16.2 |
| 9.8 | 2.29 | 2.06 | 3.13 | -0.09 | -0.02 | 0.07 | 3.14 | 3.06 | 2.63 | 0.00 | -0.05 | 0.04 | 1.782 | 0.826 | 82.01 | 15.6 |
| 9.9 | 2.35 | 2.35 | 3.04 | -0.11 | -0.10 | 0.13 | 3.07 | 3.06 | 2.79 | -0.09 | 0.02 | 0.13 | 1.805 | 0.824 | 82.67 | 15.6 |
| 10.0 | 2.87 | 2.66 | 3.38 | 0.08 | -0.04 | -0.03 | 3.03 | 3.07 | 2.84 | 0.02 | 0.03 | 0.17 | 1.894 | 0.786 | 79.69 | 15.8 |
| 10.1 | 2.90 | 2.73 | 3.55 | -0.01 | 0.12 | -0.01 | 3.29 | 3.44 | 3.04 | 0.16 | 0.05 | 0.11 | 1.940 | 0.840 | 85.97 | 17.1 |
| 10.2 | 2.74 | 2.59 | 3.24 | -0.17 | -0.18 | -0.08 | 3.50 | 3.27 | 3.31 | 0.00 | 0.13 | 0.09 | 1.906 | 0.881 | 91.12 | 17.4 |
| 10.3 | 2.65 | 2.64 | 3.28 | 0.00 | -0.15 | -0.09 | 3.27 | 3.23 | 3.36 | -0.02 | -0.06 | 0.05 | 1.899 | 0.866 | 90.39 | 17.1 |
| 10.4 | 2.54 | 2.62 | 2.64 | -0.06 | -0.03 | -0.18 | 3.26 | 3.26 | 3.46 | 0.08 | 0.04 | 0.03 | 1.847 | 0.901 | 94.94 | 17.2 |
| 10.5 | 2.76 | 2.68 | 2.52 | -0.13 | -0.04 | -0.13 | 3.43 | 3.63 | 3.62 | 0.02 | 0.08 | -0.10 | 1.884 | 0.945 | 100.58 | 18.2 |
| 10.6 | 2.91 | 2.59 | 2.32 | -0.06 | -0.09 | -0.03 | 3.61 | 3.45 | 3.48 | -0.07 | -0.02 | -0.01 | 1.868 | 0.940 | 101.04 | 18.0 |
| 10.7 | 2.91 | 2.68 | 2.45 | 0.08 | -0.06 | -0.14 | 4.00 | 4.00 | 3.51 | -0.14 | -0.15 | -0.06 | 1.918 | 1.000 | 108.47 | 19.4 |
| 10.8 | 2.70 | 2.59 | 2.57 | -0.05 | 0.06 | -0.09 | 4.01 | 3.72 | 3.48 | -0.08 | -0.06 | -0.04 | 1.895 | 0.985 | 107.81 | 18.9 |
| 10.9 | 2.36 | 2.53 | 2.16 | 0.06 | -0.02 | -0.07 | 3.93 | 3.85 | 3.60 | 0.01 | 0.05 | -0.11 | 1.846 | 1.027 | 113.48 | 19.3 |
| 11.0 | 2.40 | 2.26 | 2.08 | 0.01 | -0.02 | 0.00 | 4.16 | 4.02 | 3.52 | -0.12 | 0.06 | -0.06 | 1.837 | 1.061 | 118.32 | 19.9 |
| 11.1 | 2.14 | 2.18 | 1.88 | 0.17 | 0.00 | -0.07 | 4.14 | 3.85 | 3.28 | -0.11 | -0.06 | -0.05 | 1.782 | 1.054 | 118.63 | 19.4 |
| 11.2 | 2.10 | 2.16 | 2.12 | 0.16 | 0.01 | -0.03 | 4.34 | 4.20 | 3.39 | 0.04 | -0.04 | -0.14 | 1.822 | 1.092 | 123.91 | 20.3 |
| 11.3 | 1.84 | 1.97 | 1.97 | 0.08 | 0.04 | 0.02 | 4.30 | 4.25 | 3.45 | 0.07 | 0.07 | -0.18 | 1.784 | 1.121 | 128.39 | 20.7 |
| 11.4 | 1.57 | 1.60 | 2.03 | 0.04 | -0.09 | 0.16 | 4.29 | 4.22 | 3.31 | 0.01 | 0.02 | -0.14 | 1.737 | 1.134 | 131.03 | 20.9 |
| 11.5 | 1.36 | 1.41 | 1.99 | 0.08 | -0.02 | 0.08 | 4.27 | 4.20 | 3.30 | -0.01 | 0.09 | 0.05 | 1.705 | 1.149 | 133.94 | 21.1 |
| 11.6 | 1.18 | 1.39 | 1.82 | 0.15 | -0.16 | 0.12 | 4.38 | 4.16 | 3.58 | 0.08 | -0.03 | 0.13 | 1.697 | 1.190 | 139.92 | 21.9 |
| 11.7 | 1.32 | 1.40 | 1.80 | 0.04 | 0.00 | -0.08 | 4.03 | 4.03 | 3.48 | 0.19 | -0.01 | 0.20 | 1.678 | 1.146 | 135.88 | 20.9 |
| 11.8 | 0.93 | 1.16 | 1.74 | 0.01 | -0.17 | -0.15 | 3.86 | 3.97 | 3.40 | 0.23 | 0.03 | 0.02 | 1.618 | 1.157 | 138.39 | 21.1 |
| 11.9 | 1.23 | 1.22 | 1.72 | -0.17 | -0.14 | -0.16 | 3.91 | 4.06 | 3.28 | 0.27 | -0.12 | 0.02 | 1.641 | 1.143 | 137.80 | 20.7 |
| 12.0 | 1.06 | 1.09 | 1.85 | -0.21 | -0.06 | -0.19 | 3.94 | 4.05 | 3.52 | 0.01 | -0.13 | -0.09 | 1.643 | 1.168 | 142.09 | 21.5 |
| 12.1 | 0.92 | 1.09 | 1.68 | -0.09 | -0.03 | -0.17 | 3.88 | 3.93 | 3.58 | -0.08 | -0.16 | -0.15 | 1.616 | 1.175 | 144.11 | 21.5 |
| 12.2 | 0.86 | 0.86 | 1.72 | 0.01 | 0.04 | -0.01 | 3.68 | 3.75 | 3.44 | -0.02 | -0.08 | -0.18 | 1.573 | 1.151 | 142.34 | 21.0 |
| 12.3 | 0.97 | 0.80 | 1.53 | -0.15 | 0.03 | -0.11 | 3.72 | 3.78 | 3.63 | 0.09 | -0.05 | -0.09 | 1.576 | 1.178 | 146.81 | 21.5 |
| 12.4 | 0.79 | 0.79 | 1.41 | -0.09 | 0.02 | -0.08 | 3.89 | 3.83 | 3.83 | 0.05 | 0.00 | -0.16 | 1.577 | 1.221 | 153.45 | 22.5 |
| 12.5 | 0.89 | 0.81 | 1.30 | -0.16 | -0.12 | -0.03 | 3.51 | 3.59 | 3.26 | -0.04 | 0.00 | -0.17 | 1.516 | 1.140 | 144.37 | 20.6 |
| 12.6 | 0.75 | 0.62 | 1.26 | -0.14 | -0.11 | 0.06 | 3.62 | 3.57 | 3.42 | -0.09 | -0.12 | -0.19 | 1.504 | 1.177 | 150.25 | 21.5 |
| 12.7 | 0.65 | 0.56 | 1.26 | -0.08 | 0.02 | 0.01 | 3.41 | 3.51 | 3.25 | -0.14 | -0.11 | -0.12 | 1.468 | 1.154 | 148.56 | 21.0 |
| 12.8 | 0.75 | 0.51 | 1.18 | -0.01 | -0.03 | 0.07 | 3.62 | 3.44 | 3.47 | -0.17 | -0.04 | -0.21 | 1.486 | 1.180 | 153.14 | 21.6 |
| 12.9 | 0.77 | 0.54 | 1.27 | 0.03 | 0.06 | 0.09 | 3.43 | 3.35 | 3.35 | -0.05 | -0.12 | -0.14 | 1.474 | 1.145 | 149.72 | 20.8 |
| 13.0 | 0.60 | 0.53 | 1.05 | 0.03 | -0.01 | 0.03 | 3.53 | 3.36 | 3.49 | -0.10 | -0.07 | -0.05 | 1.461 | 1.185 | 156.16 | 21.7 |
| 13.1 | 0.71 | 0.68 | 1.01 | -0.01 | 0.03 | 0.04 | 3.65 | 3.26 | 3.63 | -0.01 | -0.07 | -0.08 | 1.484 | 1.184 | 157.22 | 21.6 |
| 13.5 | 0.27 | 0.29 | 0.70 | 0.17 | -0.07 | 0.08 | 3.50 | 3.62 | 3.47 | -0.07 | -0.07 | -0.15 | 1.410 | 1.252 | 171.30 | 23.6 |
| 14.0 | -0.10 | -0.03 | 0.15 | -0.05 | 0.09 | 0.16 | 3.48 | 3.52 | 3.31 | 0.01 | -0.01 | 0.01 | 1.312 | 1.309 | 185.81 | 25.7 |
| 14.5 | -0.40 | -0.35 | 0.10 | -0.03 | 0.06 | 0.21 | 3.12 | 2.94 | 3.13 | -0.17 | -0.07 | 0.04 | 1.194 | 1.282 | 188.44 | 26.2 |
| 15.0 | -0.70 | -0.68 | -0.39 | 0.09 | 0.04 | 0.10 | 2.52 | 2.57 | 2.64 | 0.03 | -0.06 | 0.04 | 1.013 | 1.272 | 193.33 | 28.6 |
| 15.5 | -0.71 | -0.78 | -0.32 | 0.01 | 0.07 | 0.09 | 2.15 | 2.31 | 2.38 | 0.02 | -0.01 | 0.03 | 0.937 | 1.218 | 191.29 | 28.6 |
| 16.0 | -0.70 | -0.73 | -0.43 | -0.01 | 0.11 | 0.05 | 1.89 | 1.92 | 2.21 | 0.01 | 0.08 | 0.02 | 0.860 | 1.166 | 189.12 | 28.9 |
| 16.5 | -0.68 | -0.75 | -0.56 | 0.02 | -0.05 | -0.05 | 1.63 | 1.57 | 1.89 | -0.02 | 0.06 | 0.06 | 0.761 | 1.116 | 186.56 | 30.1 |
| 17.0 | -0.63 | -0.66 | -0.41 | 0.07 | 0.02 | 0.01 | 1.42 | 1.32 | 1.55 | -0.03 | 0.03 | -0.03 | 0.697 | 1.026 | 176.73 | 29.3 |
| 17.5 | -0.58 | -0.51 | -0.39 | 0.04 | 0.00 | 0.03 | 1.20 | 1.09 | 1.47 | 0.01 | -0.01 | -0.02 | 0.653 | 0.959 | 170.11 | 28.9 |
| 18.0 | -0.43 | -0.37 | -0.30 | 0.03 | 0.03 | 0.06 | 1.15 | 1.07 | 1.33 | -0.02 | -0.01 | -0.01 | 0.661 | 0.895 | 163.22 | 25.9 |
| 18.5 | -0.40 | -0.28 | -0.33 | 0.02 | 0.04 | 0.07 | 0.98 | 0.91 | 1.21 | -0.03 | -0.04 | 0.01 | 0.614 | 0.843 | 158.09 | 26.1 |
| 19.0 | -0.29 | -0.20 | -0.32 | 0.05 | 0.04 | 0.06 | 0.85 | 0.86 | 1.07 | 0.00 | -0.01 | 0.02 | 0.590 | 0.785 | 151.10 | 25.0 |
| 19.5 | -0.21 | -0.17 | -0.28 | 0.02 | 0.04 | 0.02 | 0.76 | 0.81 | 0.98 | 0.02 | 0.00 | 0.05 | 0.575 | 0.742 | 146.67 | 24.2 |
| 20.0 | -0.16 | -0.06 | -0.14 | 0.04 | 0.04 | 0.02 | 0.75 | 0.80 | 0.92 | 0.03 | 0.05 | 0.04 | 0.597 | 0.690 | 139.92 | 21.3 |
| 20.5 | -0.09 | -0.06 | -0.20 | 0.02 | 0.01 | 0.01 | 0.69 | 0.77 | 0.81 | 0.03 | 0.03 | 0.03 | 0.571 | 0.665 | 138.11 | 21.5 |
| 21.0 | -0.05 | -0.10 | -0.16 | 0.01 | 0.00 | 0.00 | 0.69 | 0.74 | 0.72 | 0.03 | 0.04 | 0.04 | 0.558 | 0.643 | 136.96 | 21.5 |
| 21.5 | -0.05 | -0.05 | -0.16 | 0.01 | 0.01 | -0.02 | 0.59 | 0.64 | 0.62 | 0.02 | 0.01 | 0.02 | 0.519 | 0.596 | 129.85 | 22.1 |
| 22.0 | -0.04 | -0.05 | -0.08 | 0.02 | -0.01 | -0.02 | 0.54 | 0.58 | 0.56 | 0.03 | 0.01 | 0.02 | 0.503 | 0.558 | 124.47 | 21.7 |
| 22.5 | 0.00 | -0.02 | -0.03 | 0.00 | 0.00 | -0.01 | 0.51 | 0.51 | 0.52 | 0.03 | 0.01 | 0.01 | 0.499 | 0.515 | 117.47 | 20.6 |
| 23.0 | 0.01 | 0.01 | -0.01 | -0.01 | 0.00 | 0.00 | 0.44 | 0.45 | 0.45 | 0.02 | 0.01 | 0.00 | 0.475 | 0.472 | 110.00 | 20.8 |
| 23.5 | 0.04 | 0.02 | 0.04 | -0.02 | 0.01 | -0.01 | 0.39 | 0.41 | 0.42 | 0.00 | 0.00 | 0.02 | 0.470 | 0.434 | 103.27 | 20.0 |
| 24.0 | 0.09 | 0.06 | 0.05 | -0.02 | 0.00 | -0.01 | 0.35 | 0.34 | 0.39 | 0.00 | 0.01 | 0.02 | 0.465 | 0.389 | 94.52 | 19.1 |

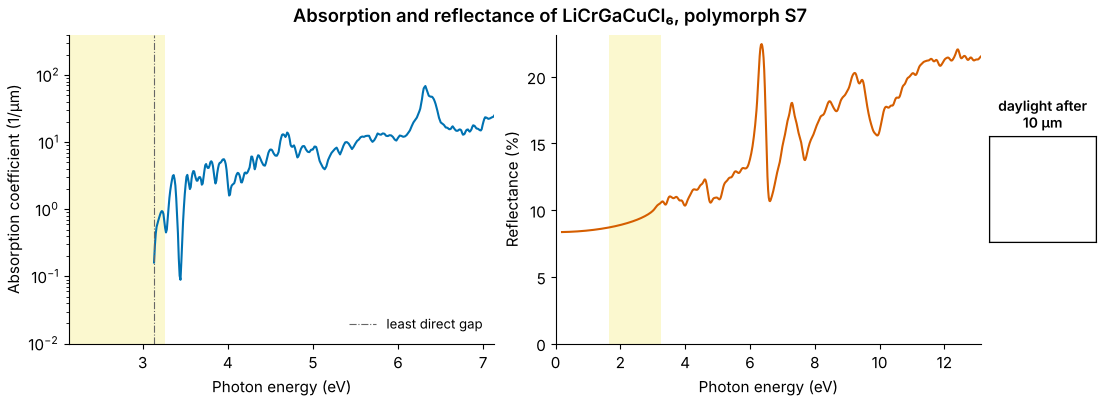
The absorption coefficient of the mean permittivity (left), and the reflectance face on as a mean over polarisations, smoothed by 0.05 eV (middle), moved up by 1.53 eV to HSE06's gap. Yellow marks the visible range. The square is the colour of daylight after 10 µm of the crystal, with no loss to reflection.

Daylight that has passed 10 µm of the crystal has the CIELAB coordinates L* 100, a* 0, b* 0, which is colourless. With no shift it has L* 8, a* 42, b* 15, which is dark red. Daylight and the eye are the CIE's standards, D65 and the observer of 1931. Excitons, which are left out, absorb below the gap, and so could colour it.

These are the most prominent peaks of the mean ε₂ between bands below 13 eV, after smoothing by 0.1 eV. The shares are those of the transitions within 0.25 eV of each, by the shells on which they start and end.

| Energy (eV) | ε₂ | Largest shares |
| --- | --- | --- |
| 4.68 | 0.82 | Cu d → Ga s 58% and Cu d → Cl p 12% |
| 6.32 | 2.69 | Cl p → Ga s 14%, Cu d → Cr d 13% and Cr d → Ga s 10% |
| 7.38 | 2.64 | Cl p → Cr d 18% and Cl p → Ga s 11% |
| 9.24 | 3.98 | Cl p → Cr d 27%, Cl p → Ga s 15% and Cl p → Cl p 9% |
| 11.30 | 4.02 | Cl p → Ga s 19%, Cl p → Cl p 12% and Cl p → Cr d 9% |


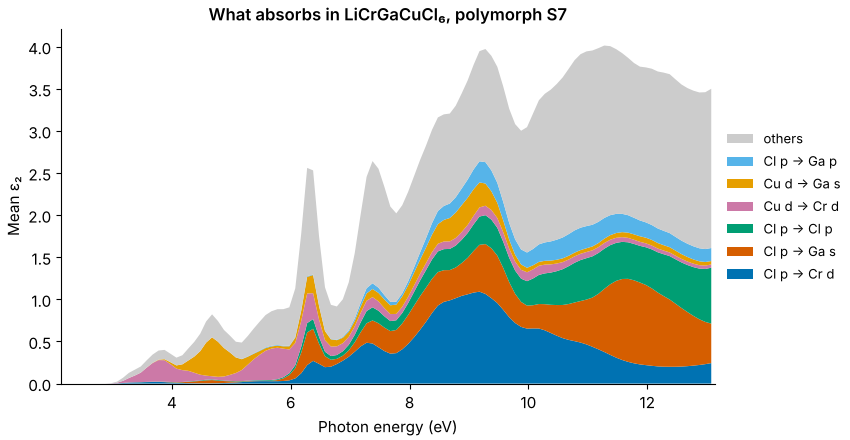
The mean ε₂, moved up by 1.53 eV to HSE06's gap, smoothed by 0.1 eV and split by the shells on which its transitions start and end. The shares are those at the coarser mesh's points, by the states' weights in the atoms' spheres.

#### Energy loss and films

A fast electron loses energy in proportion to −Im(1/ε), which peaks at a plasmon, where ε₁ passes through zero. A peak at which ε₁ stays far from zero comes from transitions between bands, and the main plasmon can lie above the range shown. Local fields, which are left out, move such peaks, and transitions above 30 eV count here only by their static part. The curve is highest near the end of its range, and isn't reliable there, since local fields can damp such a rise strongly and the calculated bands are running out.

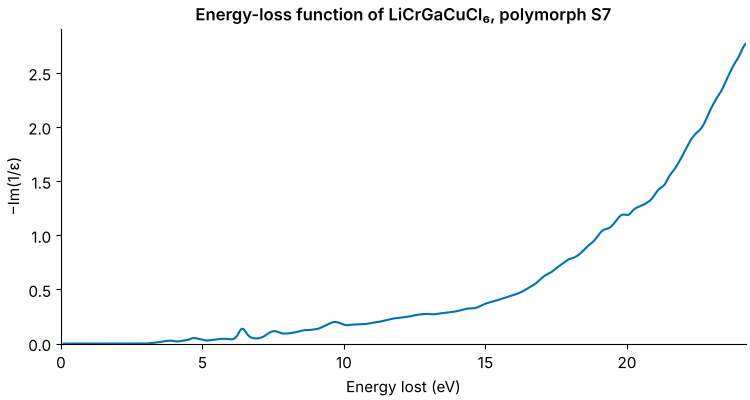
The loss function of the mean permittivity, as fast electrons would see it at small angles, moved up by 1.53 eV to HSE06's gap, smoothed by 0.1 eV.

A free-standing film of thickness d passes the share |(1 − r²) e^(iδ) / (1 − r² e^(2iδ))|² of the light, with r = (√ε − 1)/(√ε + 1) and δ = 2π √ε d/λ. The table gives it in %, for the mean permittivity.

| Wavelength (nm) | 50 nm | 200 nm | 1000 nm |
| --- | --- | --- | --- |
| 193 | 10.7 | 0.0 | 0.0 |
| 248 | 57.9 | 17.0 | 0.0 |
| 355 | 60.7 | 55.3 | 16.0 |
| 405 | 66.8 | 96.0 | 67.0 |
| 486 | 71.5 | 69.3 | 79.8 |
| 589 | 76.8 | 81.4 | 78.3 |
| 656 | 79.8 | 94.1 | 73.4 |
| 1064 | 90.3 | 77.9 | 72.1 |
| 1550 | 95.0 | 71.5 | 76.0 |
| 2500 | 98.0 | 80.0 | 71.9 |

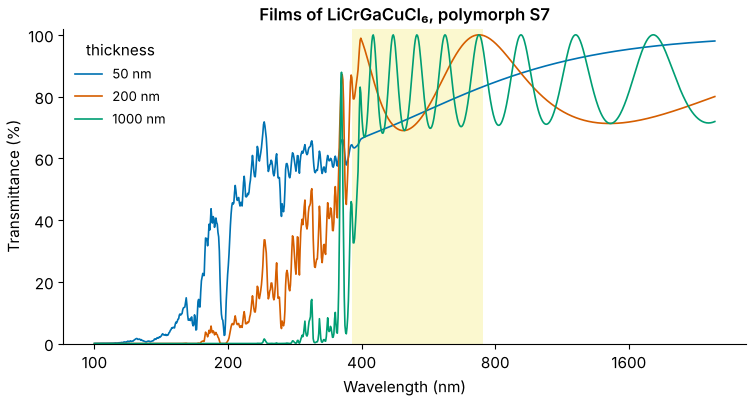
The transmittance of free-standing films of fine grains, with their interference fringes, moved up by 1.53 eV to HSE06's gap. Yellow marks the visible range.

#### Refractive index

Under the gap the principal indices are the roots of the tensor's eigenvalues, and the birefringence is the greatest less the least. The lattice's part, which lowers the index in the infrared, is left out.

| Wavelength (nm) | Least | Middle | Greatest | Mean | Birefringence |
| --- | --- | --- | --- | --- | --- |
| 486 | 1.852 | 1.878 | 1.905 | 1.879 | 0.053 |
| 589 | 1.830 | 1.854 | 1.878 | 1.854 | 0.049 |
| 656 | 1.821 | 1.845 | 1.869 | 1.845 | 0.047 |
| 1064 | 1.801 | 1.825 | 1.847 | 1.824 | 0.045 |
| 1550 | 1.795 | 1.819 | 1.840 | 1.818 | 0.045 |
| 2500 | 1.792 | 1.816 | 1.837 | 1.815 | 0.044 |
| 5000 | 1.791 | 1.814 | 1.835 | 1.813 | 0.044 |

The Abbe number is (n₅₈₉ − 1)/(n₄₈₆ − n₆₅₆) = 0.8540/0.03345 = 26. Infrared phonons and excitons, which are missing, would both lower it.

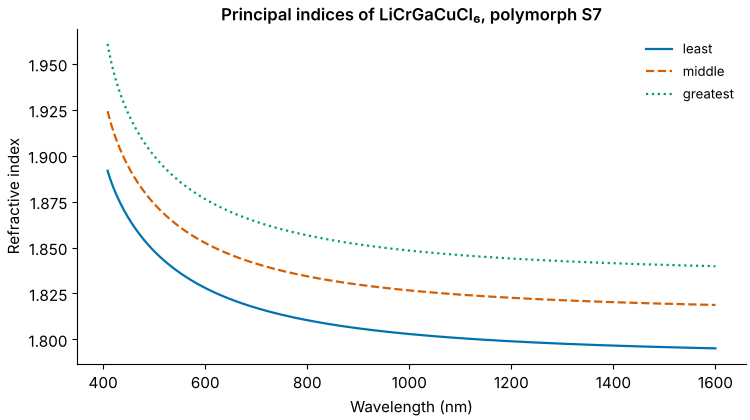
The three principal refractive indices where the crystal doesn't absorb by direct transitions, moved up by 1.53 eV to HSE06's gap. The lattice's part is left out.

Up to 2.35 eV the mean permittivity fits Sellmeier's form n² = 2.3670 + 0.9201 λ²/(λ² − 0.04884), with λ in µm, and misses by 1.3e-04 as a root mean square. From it come the group index, n − λ dn/dλ, and the dispersion of the group velocity, λ³/(2πc²) d²n/dλ². The lattice's part, which turns the dispersion negative in the infrared, is left out.

| Wavelength (nm) | Index | Group index | Dispersion (fs²/mm) |
| --- | --- | --- | --- |
| 589 | 1.854 | 1.949 | 356 |
| 656 | 1.845 | 1.917 | 291 |
| 1064 | 1.824 | 1.848 | 142 |
| 1550 | 1.818 | 1.829 | 91 |
| 2500 | 1.815 | 1.819 | 54 |

#### As a solar absorber

A film of thickness d with a mirror behind it absorbs the share 1 − exp(−2αd) of each energy in the standard spectrum AM1.5G (ASTM G173, 1000 W/m²), which gives its short-circuit current J. Its dark current is taken as the emission of a perfect absorber with its gap of 3.0420 eV, without spin–orbit coupling, at 300 K: J₀ = 2πq (kT)³ (x² + 2x + 2) exp(−x)/(h³c²) = 3.04e-45 mA/cm², with q the electron's charge and x the gap over kT. So a weak edge lowers the current, and isn't allowed to raise the open-circuit voltage, V = kT ln(J/J₀ + 1)/q. The efficiency is the greatest power on the diode's curve, J × V × the fill factor, over the sunlight's. All the sunlight above the gap would give 1.6 mA/cm² and 4.1%, which is Shockley and Queisser's limit. Defects, reflection and transport are left out.

| Thickness (nm) | J (mA/cm²) | Share of the light above the gap (%) | V (V) | Fill factor | Efficiency (%) |
| --- | --- | --- | --- | --- | --- |
| 50 | 0.20 | 12 | 2.609 | 0.945 | 0.5 |
| 100 | 0.36 | 22 | 2.623 | 0.945 | 0.9 |
| 200 | 0.57 | 35 | 2.635 | 0.945 | 1.4 |
| 500 | 0.86 | 52 | 2.646 | 0.945 | 2.1 |
| 1000 | 1.03 | 63 | 2.651 | 0.946 | 2.6 |
| 2000 | 1.14 | 70 | 2.653 | 0.946 | 2.9 |
| 5000 | 1.21 | 74 | 2.655 | 0.946 | 3.0 |

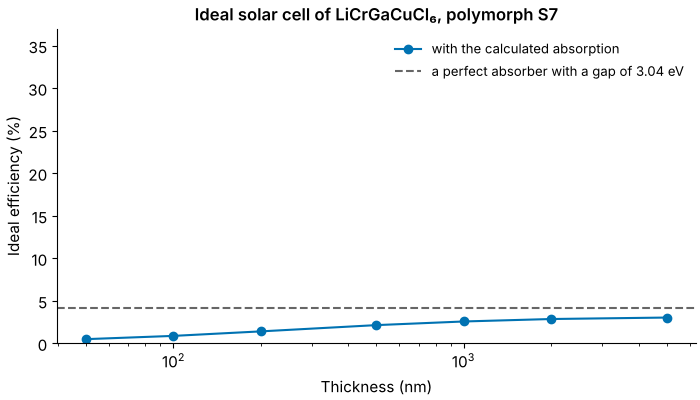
An ideal solar cell's efficiency against the film's thickness, with two passes of the light and a perfect absorber's dark current.

#### Error bars

Each value was found again from the coarser mesh's spectrum, and with the gap raised by its own error bar. Its error bar is the root of the sum of the two changes' squares. That covers the sampling of the Brillouin zone alone. The last column has each value with r²SCAN+rVV10+U's own gap. Neither covers excitons, local fields or the lattice's motion.

|  | Finer mesh | Coarser mesh | Gap raised by its error bar | ± | With no shift |
| --- | --- | --- | --- | --- | --- |
| Mean electronic permittivity after the shift | 3.287 | 3.286 | 3.286 | 0.001 | 3.742 |
| Least principal permittivity | 3.205 | 3.201 | 3.205 | 0.004 | 3.640 |
| Greatest principal permittivity | 3.366 | 3.366 | 3.365 | 0.001 | 3.844 |
| Mean index at 589 nm | 1.8540 | 1.8534 | 1.8538 | 0.0006 | – |
| Birefringence at 589 nm without local fields | 0.0486 | 0.0498 | 0.0486 | 0.0012 | – |
| Abbe number | 25.5 | 25.7 | 25.6 | 0.2 | – |
| Energy at which absorption first reaches 1 per µm (eV) | 3.303 | 3.210 | 3.305 | 0.093 | 1.797 |
| Absorption 0.5 eV above the least direct gap (1/µm) | 2.70 | 2.93 | 2.68 | 0.23 | 1.44 |
| Absorption 1 eV above the least direct gap (1/µm) | 3.31 | 2.69 | 3.32 | 0.63 | 2.06 |
| Ideal solar efficiency of a 500 nm film (%) | 2.15 | 2.12 | 2.14 | 0.03 | 18.69 |
| Ideal solar efficiency of a 2 µm film (%) | 2.86 | 2.83 | 2.86 | 0.03 | 25.04 |
| Solar limit of a perfect absorber with the same gap (%) | 4.12 | 4.12 | 4.10 | 0.03 | 31.93 |
| Reflectance at 589 nm (%) | 8.95 | 8.95 | 8.95 | 0.01 | 11.51 |

The error bar of HSE06's gaps is the 0.0025 eV between its two meshes, and covers the mesh alone.

#### Limits

The least gap is 0.09 eV under the least direct one, and absorption between the two, which needs a phonon, a turned spin or both, is left out.

The shift rests on HSE06. Another hybrid can give another gap, which the error bars don't cover.

Local fields differ between the axes, so they can change the birefringence by far more than its error bar here. A self-consistent response to a field includes them, and this spectrum doesn't.

Transitions within an open shell (d–d or f–f), which are weak but can set a crystal's colour, aren't described by independent electrons. Nor are the multiplets and the pull of a hole left in such a shell, so an edge that starts on one is rough.



Further known sources of error: the limited number of empty bands.

## Carrier masses

The bands are VASP's, in r²SCAN, with a Hubbard U where the polymorph has one.

### Carrier masses of LiCrGaCuCl6 (S7)

State S7 stands for the polymorph. Values are also given for S2, which has no share of its own.

### Ordering S7

#### The bands

The cell, in Å, is the one relaxed in r²SCAN+rVV10, with 20 atoms. Tensors below are in its Cartesian frame, directions in square brackets are the nearest short multiples of its vectors, within 8°, and k-points are fractions of its reciprocal vectors.

```
    6.1977     0.0120     0.0384
   -2.9494     5.5223    -0.0054
   -0.5359    -2.9577    13.0244
```

The density was found in r²SCAN+U without spin–orbit coupling, in VASP, with plane waves to 500 eV on a 5×5×2 mesh. rVV10, which serves the forces, is left out. U − J is 1.3 eV on Cr d, as fixed by matching half of HSE06's gap in this compound. The moments were started opposed, as in the lowest of the calculated orders that fit this cell, and the cell ended with 0.0 μB. That state is kept at every temperature.

VASP printed these iterations, with the energy, its change and the residuals:

```
       N       E                     dE             d eps       ncg     rms          rms(c)
DAV:   1     0.230330462841E+04    0.23033E+04   -0.71410E+04 12056   0.160E+03
DAV:   2     0.199598718266E+03   -0.21037E+04   -0.20161E+04 16240   0.698E+02
DAV:   3    -0.196111365356E+03   -0.39571E+03   -0.38377E+03 19896   0.341E+02
DAV:   4    -0.228552195567E+03   -0.32441E+02   -0.31713E+02 17896   0.923E+01
DAV:   5    -0.232112529078E+03   -0.35603E+01   -0.34377E+01 20408   0.390E+01
DAV:   6    -0.232367159803E+03   -0.25463E+00   -0.24985E+00 14960   0.743E+00    0.323E+01
DAV:   7    -0.182482055689E+03    0.49885E+02   -0.94263E+01 18616   0.695E+01    0.180E+01
DAV:   8    -0.183647910294E+03   -0.11659E+01   -0.60121E+00 21040   0.188E+01    0.136E+01
DAV:   9    -0.183808086368E+03   -0.16018E+00   -0.19650E+00 20952   0.130E+01    0.693E+00
DAV:  10    -0.183735321105E+03    0.72765E-01   -0.12497E+00 20528   0.933E+00    0.375E+00
DAV:  11    -0.183869131588E+03   -0.13381E+00   -0.31944E-01 20008   0.437E+00    0.236E+00
DAV:  12    -0.183873427485E+03   -0.42959E-02   -0.46930E-02 19952   0.138E+00    0.221E+00
DAV:  13    -0.183863991175E+03    0.94363E-02   -0.26100E-02 18856   0.116E+00    0.172E+00
DAV:  14    -0.183858526955E+03    0.54642E-02   -0.37754E-02 19216   0.128E+00    0.108E+00
DAV:  15    -0.183855555970E+03    0.29710E-02   -0.10018E-02 20112   0.938E-01    0.428E-01
DAV:  16    -0.183855513853E+03    0.42117E-04   -0.11359E-02 18904   0.483E-01    0.310E-01
DAV:  17    -0.183855136559E+03    0.37729E-03   -0.15922E-03 17904   0.345E-01    0.165E-01
DAV:  18    -0.183854953397E+03    0.18316E-03   -0.70162E-04 17688   0.235E-01    0.144E-01
DAV:  19    -0.183854781351E+03    0.17205E-03   -0.31799E-04 14032   0.205E-01    0.630E-02
DAV:  20    -0.183854864844E+03   -0.83493E-04   -0.20838E-04 12520   0.127E-01    0.612E-02
DAV:  21    -0.183854827642E+03    0.37202E-04   -0.49431E-05  9000   0.111E-01    0.251E-02
DAV:  22    -0.183854821461E+03    0.61811E-05   -0.42885E-05  8552   0.871E-02    0.119E-02
DAV:  23    -0.183854829061E+03   -0.76006E-05   -0.24881E-05  8608   0.808E-02    0.517E-03
DAV:  24    -0.183854829609E+03   -0.54793E-06   -0.25846E-05  8256   0.613E-02
   1 F= -.18385483E+03 E0= -.18385483E+03  d E =-.241836E-16  mag=    -0.0000
```

Transport needs the bands' slopes within a few kT of each edge, which a uniform mesh smooths over where a valley is narrow. So the levels were found on an 8×8×4 mesh. No band bends sharply enough near an edge to need a finer spacing there. The mesh has 132 distinct k-points. 22 valence and 4 conduction levels come within 1.2 eV of the edges, and BoltzTraP2 fitted each by a Fourier series that reaches 96 Å in real space. The density, the levels and the fit took 2356 s on 16 CPUs (AMD EPYC).

These are the levels in eV that VASP returned at those k-points, beginning with the nearest to either edge. V1 is the highest valence level and C1 the lowest conduction level.

| k | V3 | V2 | V1 | C1 | C2 | C3 |
| --- | --- | --- | --- | --- | --- | --- |
| (0, 0, 0.5) | 2.6103 | 2.8049 | 2.8640 | 4.5735 | 4.6930 | 5.2502 |
| (0, 0, 0.25) | 2.6070 | 2.8077 | 2.8627 | 4.5761 | 4.6902 | 5.2908 |
| (0, 0, 0) | 2.6036 | 2.8104 | 2.8615 | 4.5786 | 4.6878 | 5.3290 |
| (0.375, −0.125, 0.5) | 2.5283 | 2.6983 | 2.7689 | 4.4796 | 4.6142 | 5.6438 |
| (0.375, −0.125, 0.25) | 2.5276 | 2.6972 | 2.7680 | 4.4800 | 4.6101 | 5.6593 |
| (0.5, 0.125, −0.25) | 2.5383 | 2.6636 | 2.7483 | 4.4830 | 4.6134 | 5.6671 |
| (0.375, −0.25, 0.5) | 2.5337 | 2.6952 | 2.7577 | 4.4831 | 4.6155 | 5.6364 |
| (0.5, 0.125, 0.5) | 2.5377 | 2.6609 | 2.7490 | 4.4837 | 4.6136 | 5.6707 |
| (0.375, −0.25, 0.25) | 2.5321 | 2.6914 | 2.7569 | 4.4841 | 4.6102 | 5.6626 |
| (0.5, 0, 0.5) | 2.5520 | 2.6632 | 2.7428 | 4.4843 | 4.6098 | 5.7006 |
| (0.375, −0.125, −0.25) | 2.5263 | 2.6942 | 2.7672 | 4.4850 | 4.6183 | 5.6517 |
| (0.5, 0, 0.25) | 2.5514 | 2.6644 | 2.7423 | 4.4851 | 4.6132 | 5.6880 |
| (0.375, −0.125, 0) | 2.5253 | 2.6931 | 2.7664 | 4.4854 | 4.6142 | 5.6578 |
| (0.5, 0, 0) | 2.5509 | 2.6655 | 2.7418 | 4.4859 | 4.6168 | 5.6747 |
| (0.5, 0.125, 0) | 2.5365 | 2.6646 | 2.7471 | 4.4870 | 4.6190 | 5.6592 |
| (0.5, 0.125, 0.25) | 2.5360 | 2.6619 | 2.7478 | 4.4876 | 4.6191 | 5.6645 |
| (0.375, −0.25, −0.25) | 2.5338 | 2.6939 | 2.7560 | 4.4884 | 4.6157 | 5.6457 |
| (0.375, −0.25, 0) | 2.5322 | 2.6901 | 2.7552 | 4.4895 | 4.6103 | 5.6592 |
| (0.5, 0.25, −0.25) | 2.5156 | 2.6628 | 2.7436 | 4.4895 | 4.6198 | 5.6461 |
| (0.5, 0.25, 0.5) | 2.5148 | 2.6603 | 2.7435 | 4.4897 | 4.6239 | 5.6319 |
| (0.375, 0, 0.5) | 2.5501 | 2.6826 | 2.7513 | 4.4938 | 4.6203 | 5.6826 |
| (0.375, 0, 0.25) | 2.5491 | 2.6837 | 2.7522 | 4.4942 | 4.6195 | 5.6750 |
| (0.5, 0.25, 0) | 2.5166 | 2.6599 | 2.7426 | 4.4945 | 4.6243 | 5.6386 |
| (0.5, 0.25, 0.25) | 2.5157 | 2.6573 | 2.7425 | 4.4948 | 4.6286 | 5.6279 |
| (0.375, 0, −0.25) | 2.5493 | 2.6780 | 2.7476 | 4.4958 | 4.6257 | 5.6762 |
| (0.375, 0, 0) | 2.5482 | 2.6791 | 2.7485 | 4.4962 | 4.6249 | 5.6688 |
| (0.125, −0.125, 0.5) | 2.5970 | 2.7846 | 2.8436 | 4.5424 | 4.6574 | 5.3649 |
| (0.125, −0.125, −0.25) | 2.5965 | 2.7891 | 2.8431 | 4.5470 | 4.6531 | 5.3936 |
| (0.125, −0.125, 0.25) | 2.5936 | 2.7851 | 2.8416 | 4.5436 | 4.6560 | 5.4027 |
| (0.125, −0.125, 0) | 2.5932 | 2.7894 | 2.8411 | 4.5481 | 4.6518 | 5.4301 |
| (0.25, −0.25, 0.5) | 2.5630 | 2.7296 | 2.7876 | 4.5021 | 4.6145 | 5.5690 |
| (0.25, −0.125, 0.5) | 2.5679 | 2.7511 | 2.8059 | 4.5026 | 4.6316 | 5.5125 |
| (0, 0.125, 0.25) | 2.5982 | 2.7759 | 2.8369 | 4.5716 | 4.6721 | 5.3741 |
| (0.25, −0.25, 0.25) | 2.5621 | 2.7283 | 2.7848 | 4.5033 | 4.6125 | 5.5953 |
| (0.25, −0.125, 0.25) | 2.5653 | 2.7460 | 2.8047 | 4.5038 | 4.6268 | 5.5463 |
| (0, 0.125, 0.5) | 2.5977 | 2.7779 | 2.8362 | 4.5699 | 4.6763 | 5.3624 |
| (0.375, −0.375, 0.5) | 2.5408 | 2.6687 | 2.7206 | 4.5041 | 4.6225 | 5.6730 |
| (0.375, −0.375, 0.25) | 2.5406 | 2.6671 | 2.7174 | 4.5050 | 4.6191 | 5.6839 |
| (0.125, 0, 0.5) | 2.5977 | 2.7823 | 2.8345 | 4.5562 | 4.6791 | 5.3580 |
| (0, 0.125, 0) | 2.5949 | 2.7798 | 2.8340 | 4.5726 | 4.6745 | 5.4126 |
| (0.375, −0.375, −0.25) | 2.5409 | 2.6708 | 2.7204 | 4.5063 | 4.6179 | 5.6717 |
| (0.25, −0.25, −0.25) | 2.5631 | 2.7337 | 2.7870 | 4.5064 | 4.6099 | 5.5822 |
| (0.375, 0.125, −0.25) | 2.5534 | 2.6610 | 2.7370 | 4.5065 | 4.6330 | 5.6496 |
| (0.5, 0.375, −0.25) | 2.5252 | 2.6521 | 2.7113 | 4.5068 | 4.6291 | 5.6655 |
| (0.125, 0, 0.25) | 2.5958 | 2.7778 | 2.8333 | 4.5572 | 4.6747 | 5.3871 |
| (0.5, 0.375, 0.5) | 2.5261 | 2.6541 | 2.7119 | 4.5069 | 4.6353 | 5.6539 |
| (0, 0.125, −0.25) | 2.5943 | 2.7818 | 2.8332 | 4.5710 | 4.6786 | 5.3933 |
| (0.375, −0.375, 0) | 2.5407 | 2.6692 | 2.7173 | 4.5071 | 4.6146 | 5.6808 |
| (0.375, 0.125, 0.5) | 2.5522 | 2.6645 | 2.7389 | 4.5073 | 4.6292 | 5.6618 |
| (0.125, 0, −0.25) | 2.5945 | 2.7846 | 2.8327 | 4.5601 | 4.6789 | 5.3932 |
| (0.25, −0.25, 0) | 2.5622 | 2.7324 | 2.7842 | 4.5075 | 4.6080 | 5.6064 |
| (0.25, −0.125, −0.25) | 2.5662 | 2.7516 | 2.8050 | 4.5086 | 4.6311 | 5.5380 |
| (0.125, 0, 0) | 2.5926 | 2.7802 | 2.8315 | 4.5611 | 4.6746 | 5.4185 |
| (0.375, 0.125, 0) | 2.5514 | 2.6654 | 2.7384 | 4.5087 | 4.6364 | 5.6402 |
| (0.375, 0.125, 0.25) | 2.5503 | 2.6687 | 2.7403 | 4.5094 | 4.6324 | 5.6513 |
| (0.5, 0.375, 0) | 2.5274 | 2.6503 | 2.7092 | 4.5097 | 4.6295 | 5.6558 |
| (0.5, 0.375, 0.25) | 2.5283 | 2.6523 | 2.7099 | 4.5097 | 4.6358 | 5.6457 |
| (0.25, −0.125, 0) | 2.5636 | 2.7467 | 2.8038 | 4.5098 | 4.6264 | 5.5606 |
| (0.375, 0.25, −0.25) | 2.5325 | 2.6532 | 2.7378 | 4.5128 | 4.6347 | 5.6065 |
| (0.375, 0.25, 0.5) | 2.5336 | 2.6507 | 2.7382 | 4.5142 | 4.6349 | 5.6042 |
| (0.25, −0.375, 0.5) | 2.5472 | 2.6922 | 2.7471 | 4.5145 | 4.6067 | 5.6401 |
| (0.25, −0.375, −0.25) | 2.5458 | 2.6939 | 2.7496 | 4.5153 | 4.6000 | 5.6442 |
| (0.25, −0.375, 0.25) | 2.5451 | 2.6944 | 2.7441 | 4.5154 | 4.6091 | 5.6414 |
| (0.25, −0.375, 0) | 2.5436 | 2.6960 | 2.7465 | 4.5162 | 4.6024 | 5.6564 |
| (0.375, 0.25, 0) | 2.5294 | 2.6579 | 2.7379 | 4.5164 | 4.6409 | 5.5982 |
| (0.5, 0.5, 0.5) | 2.5361 | 2.6455 | 2.6887 | 4.5172 | 4.6402 | 5.6804 |
| (0.5, 0.5, 0.25) | 2.5371 | 2.6456 | 2.6875 | 4.5177 | 4.6359 | 5.6779 |
| (0.375, 0.25, 0.25) | 2.5306 | 2.6554 | 2.7383 | 4.5179 | 4.6411 | 5.5948 |
| (0.5, 0.5, 0) | 2.5381 | 2.6457 | 2.6863 | 4.5182 | 4.6316 | 5.6744 |
| (0.375, 0.375, −0.25) | 2.5216 | 2.6534 | 2.7234 | 4.5192 | 4.6302 | 5.6123 |
| (0.375, 0.5, −0.25) | 2.5364 | 2.6527 | 2.7045 | 4.5199 | 4.6235 | 5.6602 |
| (0.375, 0.5, 0.5) | 2.5348 | 2.6525 | 2.7035 | 4.5205 | 4.6306 | 5.6562 |
| (0.375, 0.375, 0.5) | 2.5226 | 2.6501 | 2.7221 | 4.5206 | 4.6354 | 5.6014 |
| (0.375, 0.5, 0) | 2.5365 | 2.6521 | 2.7021 | 4.5210 | 4.6245 | 5.6563 |
| (0.25, 0, 0.5) | 2.5675 | 2.7312 | 2.7825 | 4.5214 | 4.6480 | 5.5631 |
| (0.375, 0.5, 0.25) | 2.5349 | 2.6519 | 2.7010 | 4.5216 | 4.6316 | 5.6457 |
| (0.25, 0, 0.25) | 2.5659 | 2.7263 | 2.7823 | 4.5218 | 4.6440 | 5.5733 |
| (0.375, 0.375, 0) | 2.5227 | 2.6521 | 2.7219 | 4.5219 | 4.6354 | 5.6047 |
| (0, 0.5, 0.5) | 2.5641 | 2.6893 | 2.7520 | 4.5229 | 4.5982 | 5.6693 |
| (0.375, 0.375, 0.25) | 2.5243 | 2.6488 | 2.7206 | 4.5232 | 4.6407 | 5.5869 |
| (0, 0.5, 0.25) | 2.5651 | 2.6859 | 2.7533 | 4.5234 | 4.6028 | 5.6718 |
| (0, 0.5, 0) | 2.5661 | 2.6824 | 2.7546 | 4.5239 | 4.6075 | 5.6691 |
| (0.25, 0.5, −0.25) | 2.5403 | 2.6732 | 2.7320 | 4.5239 | 4.6066 | 5.6371 |
| (0.125, 0.5, −0.25) | 2.5560 | 2.6835 | 2.7489 | 4.5241 | 4.6002 | 5.6561 |
| (0.125, 0.5, 0.5) | 2.5540 | 2.6866 | 2.7465 | 4.5246 | 4.6007 | 5.6486 |
| (0.25, 0, −0.25) | 2.5662 | 2.7267 | 2.7786 | 4.5249 | 4.6516 | 5.5771 |
| (0.125, 0.5, 0) | 2.5555 | 2.6836 | 2.7486 | 4.5251 | 4.6078 | 5.6526 |
| (0.25, 0.5, 0) | 2.5392 | 2.6743 | 2.7302 | 4.5251 | 4.6128 | 5.6351 |
| (0.25, 0, 0) | 2.5645 | 2.7218 | 2.7784 | 4.5252 | 4.6475 | 5.5835 |
| (0.25, 0.5, 0.5) | 2.5381 | 2.6727 | 2.7296 | 4.5252 | 4.6121 | 5.6284 |
| (0.125, 0.5, 0.25) | 2.5535 | 2.6867 | 2.7462 | 4.5255 | 4.6084 | 5.6442 |
| (0.25, 0.5, 0.25) | 2.5368 | 2.6738 | 2.7279 | 4.5263 | 4.6185 | 5.6167 |
| (0.125, −0.375, 0.5) | 2.5586 | 2.7061 | 2.7618 | 4.5267 | 4.6022 | 5.6365 |
| (0.125, −0.375, −0.25) | 2.5586 | 2.7023 | 2.7653 | 4.5267 | 4.5982 | 5.6396 |
| (0.125, −0.375, 0) | 2.5560 | 2.7038 | 2.7637 | 4.5272 | 4.6051 | 5.6458 |
| (0.125, −0.375, 0.25) | 2.5560 | 2.7075 | 2.7603 | 4.5272 | 4.6092 | 5.6317 |
| (0.25, 0.375, −0.25) | 2.5393 | 2.6643 | 2.7360 | 4.5311 | 4.6271 | 5.6035 |
| (0.25, 0.375, 0.5) | 2.5397 | 2.6643 | 2.7348 | 4.5326 | 4.6280 | 5.5954 |
| (0.25, 0.375, 0) | 2.5405 | 2.6685 | 2.7361 | 4.5328 | 4.6343 | 5.5969 |
| (0, 0.375, 0.5) | 2.5694 | 2.6988 | 2.7578 | 4.5332 | 4.6102 | 5.6626 |
| (0, 0.375, 0.25) | 2.5701 | 2.6940 | 2.7609 | 4.5333 | 4.6109 | 5.6641 |
| (0, 0.375, 0) | 2.5691 | 2.6890 | 2.7602 | 4.5336 | 4.6179 | 5.6611 |
| (0, 0.375, −0.25) | 2.5684 | 2.6940 | 2.7571 | 4.5336 | 4.6172 | 5.6584 |
| (0.125, −0.25, −0.25) | 2.5749 | 2.7447 | 2.8065 | 4.5360 | 4.6195 | 5.5234 |
| (0.125, −0.25, 0.5) | 2.5750 | 2.7441 | 2.8044 | 4.5339 | 4.6248 | 5.5181 |
| (0.25, 0.375, 0.25) | 2.5408 | 2.6684 | 2.7349 | 4.5343 | 4.6352 | 5.5885 |
| (0.125, −0.25, 0.25) | 2.5735 | 2.7483 | 2.8013 | 4.5344 | 4.6283 | 5.5340 |
| (0.125, 0.375, −0.25) | 2.5615 | 2.6759 | 2.7468 | 4.5354 | 4.6239 | 5.6427 |
| (0.125, 0.375, 0.5) | 2.5613 | 2.6823 | 2.7467 | 4.5357 | 4.6201 | 5.6421 |
| (0.125, 0.375, 0) | 2.5622 | 2.6766 | 2.7486 | 4.5361 | 4.6290 | 5.6399 |
| (0.125, 0.375, 0.25) | 2.5619 | 2.6830 | 2.7485 | 4.5363 | 4.6250 | 5.6435 |
| (0.125, −0.25, 0) | 2.5734 | 2.7488 | 2.8033 | 4.5364 | 4.6229 | 5.5514 |
| (0.25, 0.125, 0.5) | 2.5652 | 2.6958 | 2.7479 | 4.5384 | 4.6540 | 5.6279 |
| (0.25, 0.125, −0.25) | 2.5666 | 2.6874 | 2.7437 | 4.5385 | 4.6592 | 5.6202 |
| (0.25, 0.25, −0.25) | 2.5533 | 2.6637 | 2.7367 | 4.5386 | 4.6493 | 5.6130 |
| (0.25, 0.125, 0.25) | 2.5634 | 2.6942 | 2.7514 | 4.5389 | 4.6537 | 5.6182 |
| (0.25, 0.125, 0) | 2.5646 | 2.6857 | 2.7473 | 4.5391 | 4.6589 | 5.6147 |
| (0.25, 0.25, 0.5) | 2.5524 | 2.6704 | 2.7383 | 4.5396 | 4.6455 | 5.6166 |
| (0.25, 0.25, 0) | 2.5512 | 2.6678 | 2.7387 | 4.5401 | 4.6536 | 5.6056 |
| (0.25, 0.25, 0.25) | 2.5505 | 2.6742 | 2.7402 | 4.5412 | 4.6498 | 5.6126 |
| (0.125, 0.125, 0.25) | 2.5859 | 2.7328 | 2.7903 | 4.5651 | 4.6720 | 5.4997 |
| (0, 0.25, 0.25) | 2.5812 | 2.7232 | 2.7894 | 4.5548 | 4.6389 | 5.5573 |
| (0.125, 0.125, 0.5) | 2.5863 | 2.7397 | 2.7876 | 4.5650 | 4.6748 | 5.5035 |
| (0, 0.25, 0) | 2.5799 | 2.7227 | 2.7872 | 4.5549 | 4.6449 | 5.5710 |
| (0.125, 0.125, 0) | 2.5848 | 2.7295 | 2.7864 | 4.5661 | 4.6761 | 5.5167 |
| (0, 0.25, 0.5) | 2.5811 | 2.7298 | 2.7856 | 4.5546 | 4.6413 | 5.5629 |
| (0, 0.25, −0.25) | 2.5799 | 2.7292 | 2.7833 | 4.5547 | 4.6473 | 5.5666 |
| (0.125, 0.25, −0.25) | 2.5734 | 2.6914 | 2.7524 | 4.5548 | 4.6557 | 5.6164 |
| (0.125, 0.25, 0) | 2.5723 | 2.6870 | 2.7562 | 4.5549 | 4.6566 | 5.6121 |
| (0.125, 0.25, 0.5) | 2.5731 | 2.6998 | 2.7545 | 4.5550 | 4.6500 | 5.6234 |
| (0.125, 0.25, 0.25) | 2.5721 | 2.6956 | 2.7582 | 4.5551 | 4.6510 | 5.6157 |
| (0.125, 0.125, −0.25) | 2.5853 | 2.7364 | 2.7836 | 4.5659 | 4.6789 | 5.5155 |

BoltzTraP2 returned 2.8640 eV for the valence band's top and 4.4762 eV for the conduction band's bottom. Their difference is a gap of 1.612 eV, against 1.011 eV in the run that relaxed the cell, which had rVV10 and other settings, and no Hubbard term. The gap is left as it is, with no hybrid's correction.

A series can swing between its points, so 40 further k-points beside the edges were calculated and kept out of the fit:

| k | V1 calculated | V1 fitted | C1 calculated | C1 fitted |
| --- | --- | --- | --- | --- |
| (0.009, −0.004, 0.011) | 2.8614 | 2.8614 | 4.5784 | 4.5785 |
| (0.006, 0.02, −0.028) | 2.8602 | 2.8602 | 4.5784 | 4.5784 |
| (−0.024, 0.012, 0.071) | 2.8610 | 2.8609 | 4.5775 | 4.5775 |
| (−0.044, 0.051, −0.057) | 2.8585 | 2.8584 | 4.5732 | 4.5732 |
| (0.009, −0.004, 0.261) | 2.8627 | 2.8627 | 4.5756 | 4.5757 |
| (0.006, 0.02, 0.222) | 2.8614 | 2.8614 | 4.5765 | 4.5764 |
| (−0.024, 0.012, 0.321) | 2.8627 | 2.8626 | 4.5743 | 4.5743 |
| (−0.044, 0.051, 0.193) | 2.8597 | 2.8596 | 4.5728 | 4.5727 |
| (0.009, −0.004, −0.489) | 2.8639 | 2.8639 | 4.5733 | 4.5734 |
| (0.006, 0.02, 0.472) | 2.8628 | 2.8628 | 4.5735 | 4.5735 |
| (−0.024, 0.012, −0.429) | 2.8631 | 2.8631 | 4.5725 | 4.5726 |
| (−0.044, 0.051, 0.443) | 2.8611 | 2.8610 | 4.5689 | 4.5689 |
| (0.134, −0.129, −0.489) | 2.8415 | 2.8415 | 4.5394 | 4.5394 |
| (0.131, −0.105, 0.472) | 2.8443 | 2.8443 | 4.5418 | 4.5420 |
| (0.101, −0.113, −0.429) | 2.8491 | 2.8491 | 4.5516 | 4.5516 |
| (0.081, −0.074, 0.443) | 2.8557 | 2.8557 | 4.5592 | 4.5593 |
| (0.134, −0.129, −0.239) | 2.8408 | 2.8409 | 4.5442 | 4.5442 |
| (0.131, −0.105, −0.278) | 2.8440 | 2.8440 | 4.5465 | 4.5465 |
| (0.101, −0.113, −0.179) | 2.8478 | 2.8478 | 4.5559 | 4.5558 |
| (0.081, −0.074, −0.307) | 2.8557 | 2.8556 | 4.5625 | 4.5625 |
| (0.384, −0.254, −0.489) | 2.7552 | 2.7552 | 4.4833 | 4.4833 |
| (0.381, −0.23, 0.472) | 2.7607 | 2.7607 | 4.4803 | 4.4803 |
| (0.351, −0.238, −0.429) | 2.7650 | 2.7650 | 4.4847 | 4.4848 |
| (0.331, −0.199, 0.443) | 2.7769 | 2.7770 | 4.4825 | 4.4826 |
| (0.384, −0.129, 0.261) | 2.7664 | 2.7664 | 4.4790 | 4.4790 |
| (0.381, −0.105, 0.222) | 2.7650 | 2.7649 | 4.4813 | 4.4813 |
| (0.351, −0.113, 0.321) | 2.7732 | 2.7732 | 4.4824 | 4.4824 |
| (0.331, −0.074, 0.193) | 2.7726 | 2.7726 | 4.4918 | 4.4918 |
| (0.384, −0.129, −0.489) | 2.7672 | 2.7672 | 4.4789 | 4.4790 |
| (0.381, −0.105, 0.472) | 2.7662 | 2.7661 | 4.4802 | 4.4802 |
| (0.351, −0.113, −0.429) | 2.7734 | 2.7733 | 4.4842 | 4.4842 |
| (0.331, −0.074, 0.443) | 2.7744 | 2.7743 | 4.4897 | 4.4898 |
| (−0.491, 0.121, −0.489) | 2.7499 | 2.7499 | 4.4824 | 4.4825 |
| (−0.494, 0.145, 0.472) | 2.7505 | 2.7505 | 4.4834 | 4.4835 |
| (0.476, 0.137, −0.429) | 2.7468 | 2.7468 | 4.4865 | 4.4865 |
| (0.456, 0.176, 0.443) | 2.7455 | 2.7455 | 4.4934 | 4.4934 |
| (−0.491, 0.121, −0.239) | 2.7492 | 2.7491 | 4.4821 | 4.4821 |
| (−0.494, 0.145, −0.278) | 2.7501 | 2.7500 | 4.4820 | 4.4821 |
| (0.476, 0.137, −0.179) | 2.7457 | 2.7457 | 4.4874 | 4.4874 |
| (0.456, 0.176, −0.307) | 2.7451 | 2.7450 | 4.4910 | 4.4910 |

Over all the bands, weighted by how near each level is to its edge, the root mean square miss is 0.2 meV. The series overshoots the calculated edges by 3 meV at most.

#### Valleys and band edges

A valley is a minimum of a band's distance from the gap. Minima with a barrier of under 15 meV between them count as one valley, which is placed at a point of symmetry if it holds one, and its depth is that of its lowest point. These lie within 0.3 eV of their edge. Copies are those that symmetry makes, less any that are joined in that way, and more copies or bands hold more carriers at the same energy. Each band here holds one electron to a cell, since the two spins are counted apart.

| Carriers | k | Depth (eV) | Copies | Bands |
| --- | --- | --- | --- | --- |
| holes | (0, 0, 0.5) | 0.000 | 1 | 1 |
| holes | (0, 0, 0) | 0.054 | 1 | 1 |
| holes | (0, 0, 0.5) | 0.254 | 1 | 1 |
| holes | (0, 0, 0) | 0.281 | 1 | 1 |
| holes | (0, 0, 0.5) | 0.282 | 1 | 1 |
| electrons | (0.5, 0, 0.5) | 0.000 | 1 | 1 |
| electrons | (0, 0.5, 0.5) | 0.119 | 1 | 1 |

The highest valence band is 0.18 eV wide among the calculated points, and the lowest conduction band 0.10 eV.

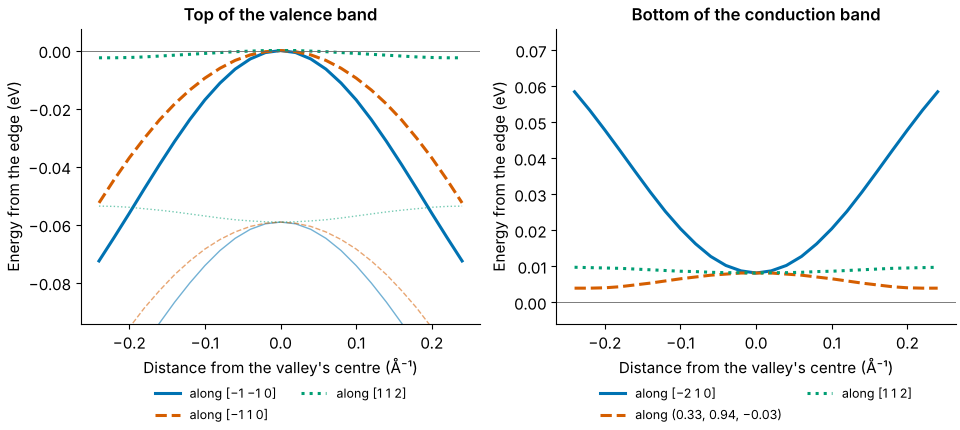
The interpolated bands of state S7 of LiCrGaCuCl6 near each edge, in r²SCAN+U, along the three principal axes of that side's conductivity. Thick lines are the band at the edge, and thin ones any of the next three that come into view. The two panels have their own scales.

The band at the holes' edge, in eV from that edge, through k = (0, 0, 0.5):

| Distance (Å⁻¹) | Along [−1 −1 0] | Along [−1 1 0] | Along [1 1 2] |
| --- | --- | --- | --- |
| −0.24 | −0.0725 | −0.0525 | −0.0025 |
| −0.22 | −0.0644 | −0.0445 | −0.0025 |
| −0.20 | −0.0561 | −0.0370 | −0.0024 |
| −0.18 | −0.0476 | −0.0302 | −0.0022 |
| −0.16 | −0.0393 | −0.0239 | −0.0019 |
| −0.14 | −0.0313 | −0.0184 | −0.0016 |
| −0.12 | −0.0238 | −0.0136 | −0.0013 |
| −0.10 | −0.0170 | −0.0095 | −0.0010 |
| −0.08 | −0.0112 | −0.0061 | −0.0007 |
| −0.06 | −0.0064 | −0.0034 | −0.0004 |
| −0.04 | −0.0029 | −0.0015 | −0.0002 |
| −0.02 | −0.0007 | −0.0004 | 0.0000 |
| 0.00 | 0.0000 | 0.0000 | 0.0000 |
| 0.02 | −0.0007 | −0.0004 | 0.0000 |
| 0.04 | −0.0029 | −0.0015 | −0.0002 |
| 0.06 | −0.0064 | −0.0034 | −0.0004 |
| 0.08 | −0.0112 | −0.0061 | −0.0007 |
| 0.10 | −0.0170 | −0.0095 | −0.0010 |
| 0.12 | −0.0238 | −0.0136 | −0.0013 |
| 0.14 | −0.0313 | −0.0184 | −0.0016 |
| 0.16 | −0.0393 | −0.0239 | −0.0019 |
| 0.18 | −0.0476 | −0.0302 | −0.0022 |
| 0.20 | −0.0561 | −0.0370 | −0.0024 |
| 0.22 | −0.0644 | −0.0445 | −0.0025 |
| 0.24 | −0.0725 | −0.0525 | −0.0025 |

Its rise is its mean move away from the gap at ±0.04 Å⁻¹, and a parabola has m/mₑ = 3.81 eV Å² × k² over that rise. These masses are the fitted series' at this one point, and the next section's average over all the warm carriers.

| Along | Rise (meV) | Mass (mₑ) |
| --- | --- | --- |
| [−1 −1 0] | 2.90 | 2.1 |
| [−1 1 0] | 1.50 | 4.1 |
| [1 1 2] | 0.20 | flat |

The band at the electrons' edge, in eV from that edge, through k = (0.5, 0, 0.5):

| Distance (Å⁻¹) | Along [−2 1 0] | Along (0.33, 0.94, −0.03) | Along [1 1 2] |
| --- | --- | --- | --- |
| −0.24 | 0.0584 | 0.0039 | 0.0097 |
| −0.22 | 0.0533 | 0.0039 | 0.0096 |
| −0.20 | 0.0478 | 0.0040 | 0.0095 |
| −0.18 | 0.0421 | 0.0043 | 0.0094 |
| −0.16 | 0.0363 | 0.0048 | 0.0092 |
| −0.14 | 0.0306 | 0.0053 | 0.0090 |
| −0.12 | 0.0252 | 0.0059 | 0.0088 |
| −0.10 | 0.0204 | 0.0065 | 0.0086 |
| −0.08 | 0.0162 | 0.0070 | 0.0085 |
| −0.06 | 0.0127 | 0.0075 | 0.0083 |
| −0.04 | 0.0102 | 0.0078 | 0.0082 |
| −0.02 | 0.0087 | 0.0081 | 0.0082 |
| 0.00 | 0.0081 | 0.0081 | 0.0081 |
| 0.02 | 0.0087 | 0.0081 | 0.0082 |
| 0.04 | 0.0102 | 0.0078 | 0.0082 |
| 0.06 | 0.0127 | 0.0075 | 0.0083 |
| 0.08 | 0.0162 | 0.0070 | 0.0085 |
| 0.10 | 0.0204 | 0.0065 | 0.0086 |
| 0.12 | 0.0252 | 0.0059 | 0.0088 |
| 0.14 | 0.0306 | 0.0053 | 0.0090 |
| 0.16 | 0.0363 | 0.0048 | 0.0092 |
| 0.18 | 0.0421 | 0.0043 | 0.0094 |
| 0.20 | 0.0478 | 0.0040 | 0.0095 |
| 0.22 | 0.0533 | 0.0039 | 0.0096 |
| 0.24 | 0.0584 | 0.0039 | 0.0097 |

Its rises and masses are found in the same way.

| Along | Rise (meV) | Mass (mₑ) |
| --- | --- | --- |
| [−2 1 0] | 2.10 | 2.9 |
| (0.33, 0.94, −0.03) | −0.30 | bends towards the gap |
| [1 1 2] | 0.10 | flat |

#### Effective masses

The mass that counts for conduction averages over every valley and band that the carriers occupy. With one time τ between collisions, σ = ne²τ/m, so the calculated σ/τ and n give the tensor 1/m without any knowledge of τ.

For holes at 300 K, BoltzTraP2 returned these densities and conductivities, with σ/τ in 10¹⁶ S/(m s):

| Fermi level into the band (eV) | Holes per cm³ | xx | xy | xz | yy | yz | zz |
| --- | --- | --- | --- | --- | --- | --- | --- |
| −0.250 | 1.06×10¹⁶ | 0.0058 | 0.0009 | 0.0000 | 0.0069 | 0.0000 | 0.0001 |
| −0.230 | 2.30×10¹⁶ | 0.0127 | 0.0020 | 0.0001 | 0.0149 | 0.0001 | 0.0001 |
| −0.210 | 4.99×10¹⁶ | 0.0274 | 0.0044 | 0.0002 | 0.0323 | 0.0002 | 0.0003 |
| −0.190 | 1.08×10¹⁷ | 0.0595 | 0.0096 | 0.0005 | 0.0700 | 0.0004 | 0.0005 |
| −0.170 | 2.34×10¹⁷ | 0.1289 | 0.0208 | 0.0010 | 0.1517 | 0.0008 | 0.0012 |
| −0.150 | 5.07×10¹⁷ | 0.2792 | 0.0451 | 0.0022 | 0.3286 | 0.0017 | 0.0026 |
| −0.130 | 1.10×10¹⁸ | 0.6041 | 0.0975 | 0.0047 | 0.7109 | 0.0037 | 0.0055 |
| −0.110 | 2.37×10¹⁸ | 1.3046 | 0.2101 | 0.0102 | 1.5350 | 0.0079 | 0.0120 |
| −0.090 | 5.12×10¹⁸ | 2.8054 | 0.4497 | 0.0219 | 3.2995 | 0.0170 | 0.0258 |
| −0.070 | 1.10×10¹⁹ | 5.9788 | 0.9487 | 0.0469 | 7.0262 | 0.0362 | 0.0550 |
| −0.050 | 2.31×10¹⁹ | 12.5117 | 1.9434 | 0.0988 | 14.6781 | 0.0755 | 0.1158 |
| −0.030 | 4.77×10¹⁹ | 25.2867 | 3.7578 | 0.2023 | 29.5616 | 0.1517 | 0.2370 |
| −0.010 | 9.41×10¹⁹ | 48.1642 | 6.5535 | 0.3940 | 55.9315 | 0.2862 | 0.4640 |

Between those rows, the 1.0×10¹⁷ holes per cm³ of a net doping of 10¹⁷ have this σ/τ, in the same unit:

```
    0.055047     0.008899     0.000429
    0.008899     0.064790     0.000334
    0.000429     0.000334     0.000504
```

Dividing by ne²/mₑ = 0.2818, also in that unit, gives 1/m in 1/mₑ:

```
    0.19535     0.03158     0.00152
    0.03158     0.22992     0.00119
    0.00152     0.00119     0.00179
```

Its principal masses are 4.0 along [1 1 0], 5.7 along [1 −1 0] and over 30 along [1 1 2]. The conductivity mass of grains side by side is their harmonic mean, 7.02 mₑ. The Fermi level lies 0.192 eV from the edge, inside the gap, where one parabolic band of free electrons would hold 1.49×10¹⁶ per cm³. The density-of-states mass is therefore (1.00×10¹⁷/1.49×10¹⁶)^(2/3) = 3.55 mₑ.

With four different tenths of the k-points left out of the fit, though never the two at the edges, the conductivity mass is 7.025, 7.026, 7.039 and 7.041. Its largest change, 0.017 mₑ, is taken as the error from the sampling.

For electrons at 300 K, BoltzTraP2 returned these densities and conductivities, with σ/τ in 10¹⁶ S/(m s):

| Fermi level into the band (eV) | Electrons per cm³ | xx | xy | xz | yy | yz | zz |
| --- | --- | --- | --- | --- | --- | --- | --- |
| −0.272 | 1.43×10¹⁶ | 0.0054 | −0.0017 | 0.0000 | 0.0013 | 0.0000 | 0.0001 |
| −0.252 | 3.11×10¹⁶ | 0.0116 | −0.0036 | 0.0001 | 0.0028 | −0.0001 | 0.0003 |
| −0.232 | 6.73×10¹⁶ | 0.0252 | −0.0078 | 0.0002 | 0.0061 | −0.0002 | 0.0006 |
| −0.212 | 1.46×10¹⁷ | 0.0547 | −0.0168 | 0.0003 | 0.0132 | −0.0003 | 0.0013 |
| −0.192 | 3.16×10¹⁷ | 0.1185 | −0.0365 | 0.0007 | 0.0287 | −0.0007 | 0.0027 |
| −0.172 | 6.85×10¹⁷ | 0.2568 | −0.0791 | 0.0016 | 0.0622 | −0.0016 | 0.0059 |
| −0.152 | 1.48×10¹⁸ | 0.5560 | −0.1712 | 0.0035 | 0.1347 | −0.0034 | 0.0128 |
| −0.132 | 3.21×10¹⁸ | 1.2026 | −0.3703 | 0.0075 | 0.2913 | −0.0074 | 0.0277 |
| −0.112 | 6.95×10¹⁸ | 2.5948 | −0.7988 | 0.0162 | 0.6281 | −0.0159 | 0.0596 |
| −0.092 | 1.50×10¹⁹ | 5.5686 | −1.7138 | 0.0348 | 1.3468 | −0.0341 | 0.1273 |
| −0.072 | 3.20×10¹⁹ | 11.8161 | −3.6339 | 0.0736 | 2.8523 | −0.0718 | 0.2668 |
| −0.052 | 6.74×10¹⁹ | 24.4942 | −7.5222 | 0.1515 | 5.8894 | −0.1466 | 0.5396 |

Between those rows, the 1.0×10¹⁷ electrons per cm³ of a net doping of 10¹⁷ have this σ/τ, in the same unit:

```
    0.037473    -0.011540     0.000235
   -0.011540     0.009079    -0.000231
    0.000235    -0.000231     0.000866
```

Dividing by ne²/mₑ = 0.2818, also in that unit, gives 1/m in 1/mₑ:

```
    0.13298    -0.04095     0.00083
   -0.04095     0.03222    -0.00082
    0.00083    -0.00082     0.00307
```

Its principal masses are 6.8 along [2 −1 0], over 30 along (0.33, 0.94, −0.03) and over 30 along [1 1 2]. The conductivity mass of grains side by side is their harmonic mean, 17.8 mₑ. The Fermi level lies 0.222 eV from the edge, inside the gap, where one parabolic band of free electrons would hold 4.69×10¹⁵ per cm³. The density-of-states mass is therefore (1.00×10¹⁷/4.69×10¹⁵)^(2/3) = 7.69 mₑ.

With four different tenths of the k-points left out of the fit, though never the two at the edges, the conductivity mass is 17.84, 17.85, 17.84 and 17.85. Its largest change, 0.023 mₑ, is taken as the error from the sampling. BoltzTraP2's four fits and sums, for both carriers, took 17 s on 4 CPUs (AMD EPYC).

Hotter carriers reach further from the edge, where a band is no longer a parabola and other valleys begin:

| Carriers | T (K) | Lightest | Middle | Heaviest | Conductivity mass | Density-of-states mass |
| --- | --- | --- | --- | --- | --- | --- |
| holes | 300 | 4.02 | 5.66 | over 30 | 7.02 | 3.55 |
| holes | 600 | 8.82 | 9.97 | over 30 | 14.0 | 3.99 |
| holes | 900 | 15.5 | 15.8 | over 30 | 23.3 | 4.21 |
| electrons | 300 | 6.78 | over 30 | over 30 | 17.8 | 7.69 |
| electrons | 600 | 12.4 | over 30 | over 30 | over 30 | 6.24 |
| electrons | 900 | 18.1 | over 30 | over 30 | over 30 | 5.27 |

#### The undoped crystal

A band holds carriers as N = 2(m kT/2πħ²)^(3/2) levels at its edge would, with m the density-of-states mass above. Heat then excites nᵢ = √(N_c N_v) exp(−E_g/2kT) of each kind. The gap is 1.612 eV, as these bands have it, and is kept at its value for atoms at rest.

| T (K) | N_c (per cm³) | N_v (per cm³) | E_g/2kT | nᵢ (per cm³) | Fermi level above the valence top (eV) |
| --- | --- | --- | --- | --- | --- |
| 300 | 5.35×10²⁰ | 1.68×10²⁰ | 31.18 | 8.62×10⁶ | 0.791 |
| 600 | 1.11×10²¹ | 5.65×10²⁰ | 15.59 | 1.34×10¹⁴ | 0.789 |
| 900 | 1.58×10²¹ | 1.13×10²¹ | 10.39 | 4.09×10¹⁶ | 0.793 |

### Ordering S2

#### The bands

The cell, in Å, is the one relaxed in r²SCAN+rVV10, with 20 atoms. Tensors below are in its Cartesian frame, directions in square brackets are the nearest short multiples of its vectors, within 8°, and k-points are fractions of its reciprocal vectors.

```
    6.2649     0.0169    -0.0272
   -2.9796     5.5036     0.0449
   -2.7650    -1.5335    13.0094
```

The density was found in r²SCAN+U without spin–orbit coupling, in VASP, with plane waves to 500 eV on a 5×5×2 mesh. rVV10, which serves the forces, is left out. U − J is 1.3 eV on Cr d, as fixed by matching half of HSE06's gap in this compound. The moments were started opposed, as in the lowest of the calculated orders that fit this cell, and the cell ended with 0.0 μB. That state is kept at every temperature.

VASP printed these iterations, with the energy, its change and the residuals:

```
       N       E                     dE             d eps       ncg     rms          rms(c)
DAV:   1     0.229676645373E+04    0.22968E+04   -0.71431E+04 12000   0.160E+03
DAV:   2     0.198856239530E+03   -0.20979E+04   -0.20120E+04 16144   0.694E+02
DAV:   3    -0.196482219666E+03   -0.39534E+03   -0.38361E+03 19920   0.341E+02
DAV:   4    -0.228552967957E+03   -0.32071E+02   -0.31316E+02 17984   0.919E+01
DAV:   5    -0.232201954216E+03   -0.36490E+01   -0.35180E+01 20208   0.383E+01
DAV:   6    -0.232467229245E+03   -0.26528E+00   -0.25988E+00 15400   0.759E+00    0.324E+01
DAV:   7    -0.182456371491E+03    0.50011E+02   -0.94373E+01 18536   0.694E+01    0.182E+01
DAV:   8    -0.183641586319E+03   -0.11852E+01   -0.62172E+00 20936   0.197E+01    0.136E+01
DAV:   9    -0.183824000397E+03   -0.18241E+00   -0.19730E+00 20880   0.128E+01    0.696E+00
DAV:  10    -0.183756724115E+03    0.67276E-01   -0.12281E+00 20176   0.929E+00    0.376E+00
DAV:  11    -0.183896026245E+03   -0.13930E+00   -0.32054E-01 19928   0.435E+00    0.230E+00
DAV:  12    -0.183900403582E+03   -0.43773E-02   -0.45181E-02 19784   0.137E+00    0.218E+00
DAV:  13    -0.183893051064E+03    0.73525E-02   -0.20378E-02 19096   0.894E-01    0.188E+00
DAV:  14    -0.183887209291E+03    0.58418E-02   -0.27252E-02 19192   0.108E+00    0.114E+00
DAV:  15    -0.183885368193E+03    0.18411E-02   -0.88991E-03 19768   0.860E-01    0.505E-01
DAV:  16    -0.183885264014E+03    0.10418E-03   -0.66384E-03 15944   0.345E-01    0.454E-01
DAV:  17    -0.183885040712E+03    0.22330E-03   -0.14659E-03 18312   0.264E-01    0.448E-01
DAV:  18    -0.183884271337E+03    0.76938E-03   -0.45157E-04 14008   0.314E-01    0.184E-01
DAV:  19    -0.183884019672E+03    0.25166E-03   -0.84669E-04 17704   0.243E-01    0.155E-01
DAV:  20    -0.183883935676E+03    0.83996E-04   -0.44865E-04 15792   0.157E-01    0.152E-01
DAV:  21    -0.183883943823E+03   -0.81469E-05   -0.35385E-04 15336   0.957E-02    0.107E-01
DAV:  22    -0.183883963180E+03   -0.19357E-04   -0.33825E-05  8584   0.596E-02    0.766E-02
DAV:  23    -0.183884041509E+03   -0.78330E-04   -0.27896E-05  8688   0.850E-02    0.413E-02
DAV:  24    -0.183884039270E+03    0.22390E-05   -0.24703E-05  8288   0.724E-02
   1 F= -.18388404E+03 E0= -.18388404E+03  d E =-.175411E-25  mag=    -0.0000
```

Transport needs the bands' slopes within a few kT of each edge, which a uniform mesh smooths over where a valley is narrow. So the levels were found on an 8×8×4 mesh. No band bends sharply enough near an edge to need a finer spacing there. The mesh has 132 distinct k-points. 22 valence and 4 conduction levels come within 1.2 eV of the edges, and BoltzTraP2 fitted each by a Fourier series that reaches 96 Å in real space. The density, the levels and the fit took 4337 s on 16 CPUs (AMD EPYC).

These are the levels in eV that VASP returned at those k-points, beginning with the nearest to either edge. V1 is the highest valence level and C1 the lowest conduction level.

| k | V3 | V2 | V1 | C1 | C2 | C3 |
| --- | --- | --- | --- | --- | --- | --- |
| (0, 0, 0.5) | 2.5627 | 2.7210 | 2.7502 | 4.4915 | 4.5903 | 5.2313 |
| (0, 0, 0.25) | 2.5623 | 2.7238 | 2.7491 | 4.4944 | 4.5886 | 5.2697 |
| (0, 0, 0) | 2.5619 | 2.7265 | 2.7481 | 4.4972 | 4.5871 | 5.3083 |
| (0.125, −0.375, 0.5) | 2.4653 | 2.6240 | 2.6446 | 4.3937 | 4.5169 | 5.6044 |
| (0, 0.5, 0.5) | 2.4702 | 2.5875 | 2.6120 | 4.3954 | 4.5169 | 5.6665 |
| (0.125, −0.375, −0.25) | 2.4661 | 2.6226 | 2.6432 | 4.3957 | 4.5150 | 5.6198 |
| (0, 0.5, 0.25) | 2.4701 | 2.5882 | 2.6132 | 4.3960 | 4.5199 | 5.6564 |
| (0.125, 0.5, 0.5) | 2.4637 | 2.5897 | 2.6204 | 4.3962 | 4.5177 | 5.6321 |
| (0.125, 0.5, −0.25) | 2.4657 | 2.5918 | 2.6209 | 4.3963 | 4.5188 | 5.6261 |
| (0, 0.5, 0) | 2.4700 | 2.5890 | 2.6144 | 4.3966 | 4.5229 | 5.6461 |
| (0.25, −0.375, 0.5) | 2.4922 | 2.6298 | 2.6407 | 4.3982 | 4.5123 | 5.6060 |
| (0.125, −0.375, 0.25) | 2.4647 | 2.6211 | 2.6427 | 4.3991 | 4.5198 | 5.6166 |
| (0.125, 0.5, 0.25) | 2.4633 | 2.5910 | 2.6183 | 4.3996 | 4.5214 | 5.6368 |
| (0.125, 0.5, 0) | 2.4654 | 2.5931 | 2.6188 | 4.3999 | 4.5226 | 5.6291 |
| (0.125, −0.375, 0) | 2.4654 | 2.6196 | 2.6413 | 4.4011 | 4.5179 | 5.6214 |
| (0.25, −0.375, −0.25) | 2.4909 | 2.6266 | 2.6408 | 4.4014 | 4.5098 | 5.6330 |
| (0.25, −0.375, 0.25) | 2.4923 | 2.6299 | 2.6400 | 4.4048 | 4.5127 | 5.6082 |
| (0.25, 0.5, 0.5) | 2.4768 | 2.5984 | 2.6203 | 4.4050 | 4.5213 | 5.5944 |
| (0, 0.375, 0.5) | 2.4687 | 2.6021 | 2.6209 | 4.4068 | 4.5262 | 5.6522 |
| (0.25, 0.5, −0.25) | 2.4766 | 2.6003 | 2.6202 | 4.4070 | 4.5201 | 5.6080 |
| (0, 0.375, 0.25) | 2.4687 | 2.6028 | 2.6235 | 4.4078 | 4.5262 | 5.6481 |
| (0, 0.375, −0.25) | 2.4686 | 2.5981 | 2.6172 | 4.4078 | 4.5302 | 5.6491 |
| (0.25, −0.375, 0) | 2.4910 | 2.6267 | 2.6401 | 4.4079 | 4.5101 | 5.6227 |
| (0, 0.375, 0) | 2.4686 | 2.5988 | 2.6199 | 4.4089 | 4.5301 | 5.6447 |
| (0.25, 0.5, 0.25) | 2.4746 | 2.5962 | 2.6199 | 4.4096 | 4.5244 | 5.5963 |
| (0.125, −0.125, 0.25) | 2.5341 | 2.7081 | 2.7300 | 4.4642 | 4.5529 | 5.3699 |
| (0.125, −0.125, 0.5) | 2.5331 | 2.7037 | 2.7300 | 4.4584 | 4.5558 | 5.3459 |
| (0.25, 0.5, 0) | 2.4744 | 2.5981 | 2.6199 | 4.4117 | 4.5232 | 5.6039 |
| (0.125, −0.125, 0) | 2.5333 | 2.7092 | 2.7287 | 4.4653 | 4.5523 | 5.4094 |
| (0.125, −0.125, −0.25) | 2.5323 | 2.7050 | 2.7287 | 4.4597 | 4.5550 | 5.3844 |
| (0.25, −0.25, 0.5) | 2.5005 | 2.6584 | 2.6746 | 4.4160 | 4.5113 | 5.5522 |
| (0.25, −0.25, −0.25) | 2.5006 | 2.6586 | 2.6735 | 4.4178 | 4.5105 | 5.5772 |
| (0.125, −0.25, 0.5) | 2.5063 | 2.6733 | 2.6886 | 4.4185 | 4.5322 | 5.4839 |
| (0.125, 0.375, −0.25) | 2.4718 | 2.5833 | 2.6076 | 4.4191 | 4.5365 | 5.6192 |
| (0.375, −0.375, 0.5) | 2.5023 | 2.6121 | 2.6122 | 4.4200 | 4.5147 | 5.6645 |
| (0.125, 0.375, 0.5) | 2.4703 | 2.5869 | 2.6072 | 4.4206 | 4.5331 | 5.6355 |
| (0.125, −0.25, −0.25) | 2.5052 | 2.6691 | 2.6874 | 4.4209 | 4.5292 | 5.5175 |
| (0.125, 0.375, 0) | 2.4724 | 2.5873 | 2.6093 | 4.4210 | 4.5385 | 5.6198 |
| (0.125, 0, 0.25) | 2.5225 | 2.6900 | 2.7188 | 4.4894 | 4.5716 | 5.3600 |
| (0.375, −0.375, −0.25) | 2.5030 | 2.6101 | 2.6122 | 4.4222 | 4.5133 | 5.6673 |
| (0.125, 0.375, 0.25) | 2.4711 | 2.5908 | 2.6089 | 4.4224 | 4.5351 | 5.6364 |
| (0.25, −0.25, 0.25) | 2.5017 | 2.6626 | 2.6740 | 4.4227 | 4.5085 | 5.5583 |
| (0.125, 0, 0.5) | 2.5211 | 2.6921 | 2.7181 | 4.4861 | 4.5739 | 5.3510 |
| (0, 0.125, 0.5) | 2.5415 | 2.6974 | 2.7168 | 4.4742 | 4.5784 | 5.3390 |
| (0.375, 0.5, 0.5) | 2.5035 | 2.6004 | 2.6011 | 4.4243 | 4.5269 | 5.6362 |
| (0.375, −0.375, 0.25) | 2.5032 | 2.6106 | 2.6148 | 4.4243 | 4.5123 | 5.6488 |
| (0.25, −0.25, 0) | 2.5017 | 2.6627 | 2.6729 | 4.4244 | 4.5077 | 5.5825 |
| (0.125, 0, 0) | 2.5219 | 2.6939 | 2.7164 | 4.4888 | 4.5729 | 5.4041 |
| (0.125, −0.25, 0.25) | 2.5059 | 2.6748 | 2.6886 | 4.4249 | 4.5318 | 5.5050 |
| (0.125, 0, −0.25) | 2.5206 | 2.6959 | 2.7158 | 4.4857 | 4.5751 | 5.3844 |
| (0, 0.125, 0.25) | 2.5413 | 2.6936 | 2.7154 | 4.4767 | 4.5757 | 5.3657 |
| (0, 0.125, −0.25) | 2.5410 | 2.6999 | 2.7152 | 4.4772 | 4.5777 | 5.3740 |
| (0.375, −0.375, 0) | 2.5040 | 2.6085 | 2.6148 | 4.4265 | 4.5109 | 5.6531 |
| (0.375, 0.5, −0.25) | 2.5021 | 2.5991 | 2.6014 | 4.4267 | 4.5243 | 5.6431 |
| (0, 0.125, 0) | 2.5408 | 2.6962 | 2.7139 | 4.4796 | 4.5751 | 5.3994 |
| (0.375, 0.5, 0.25) | 2.5047 | 2.5979 | 2.6007 | 4.4273 | 4.5276 | 5.6173 |
| (0.375, −0.25, 0.5) | 2.4802 | 2.6263 | 2.6321 | 4.4273 | 4.5009 | 5.6362 |
| (0.125, −0.25, 0) | 2.5049 | 2.6707 | 2.6874 | 4.4274 | 4.5288 | 5.5292 |
| (0.375, −0.25, −0.25) | 2.4808 | 2.6295 | 2.6297 | 4.4276 | 4.5028 | 5.6315 |
| (0.25, 0.375, −0.25) | 2.4671 | 2.5849 | 2.6094 | 4.4292 | 4.5346 | 5.5708 |
| (0.25, 0.375, 0.5) | 2.4642 | 2.5829 | 2.6098 | 4.4297 | 4.5333 | 5.5722 |
| (0.375, 0.5, 0) | 2.5033 | 2.5987 | 2.5990 | 4.4297 | 4.5249 | 5.6258 |
| (0.375, −0.25, 0.25) | 2.4799 | 2.6268 | 2.6334 | 4.4310 | 4.4970 | 5.6291 |
| (0.25, 0.375, 0) | 2.4644 | 2.5896 | 2.6094 | 4.4312 | 4.5380 | 5.5759 |
| (0.375, −0.25, 0) | 2.4804 | 2.6300 | 2.6310 | 4.4313 | 4.4989 | 5.6407 |
| (0.25, 0.375, 0.25) | 2.4618 | 2.5877 | 2.6097 | 4.4316 | 4.5368 | 5.5775 |
| (0.5, 0, 0) | 2.4294 | 2.5973 | 2.6077 | 4.4344 | 4.4985 | 5.6653 |
| (0.5, 0, 0.25) | 2.4299 | 2.6003 | 2.6065 | 4.4352 | 4.4958 | 5.6598 |
| (0.5, 0.5, 0.5) | 2.5115 | 2.5874 | 2.5969 | 4.4353 | 4.5296 | 5.6793 |
| (0.5, 0, 0.5) | 2.4304 | 2.6033 | 2.6052 | 4.4361 | 4.4933 | 5.6448 |
| (0.5, 0.125, 0) | 2.4403 | 2.6034 | 2.6086 | 4.4362 | 4.5000 | 5.6421 |
| (0.5, 0.125, 0.25) | 2.4405 | 2.6064 | 2.6066 | 4.4363 | 4.5000 | 5.6313 |
| (0.375, −0.125, −0.25) | 2.4521 | 2.6291 | 2.6324 | 4.4365 | 4.5023 | 5.6259 |
| (0.5, 0.375, 0.5) | 2.4999 | 2.5935 | 2.6000 | 4.4372 | 4.5214 | 5.6487 |
| (0.5, 0.5, 0.25) | 2.5129 | 2.5848 | 2.5981 | 4.4373 | 4.5277 | 5.6632 |
| (0.375, 0.375, 0.5) | 2.4835 | 2.5923 | 2.6005 | 4.4375 | 4.5285 | 5.5752 |
| (0.5, 0.125, −0.25) | 2.4406 | 2.6037 | 2.6078 | 4.4375 | 4.4958 | 5.6387 |
| (0.5, 0.125, 0.5) | 2.4408 | 2.6059 | 2.6068 | 4.4376 | 4.4958 | 5.6252 |
| (0, 0.25, 0.5) | 2.4940 | 2.6455 | 2.6569 | 4.4378 | 4.5511 | 5.5406 |
| (0.5, 0.375, 0.25) | 2.5013 | 2.5902 | 2.6007 | 4.4378 | 4.5223 | 5.6285 |
| (0.375, −0.125, 0.5) | 2.4527 | 2.6280 | 2.6332 | 4.4380 | 4.4978 | 5.6318 |
| (0.375, 0.375, 0.25) | 2.4825 | 2.5912 | 2.6004 | 4.4383 | 4.5317 | 5.5652 |
| (0.5, 0.25, 0.25) | 2.4678 | 2.6029 | 2.6075 | 4.4383 | 4.5095 | 5.6023 |
| (0.375, −0.125, 0) | 2.4515 | 2.6247 | 2.6351 | 4.4384 | 4.5001 | 5.6411 |
| (0.375, 0.375, −0.25) | 2.4816 | 2.5946 | 2.6026 | 4.4385 | 4.5269 | 5.5826 |
| (0.5, 0.375, −0.25) | 2.4995 | 2.5949 | 2.5992 | 4.4391 | 4.5180 | 5.6420 |
| (0.375, 0.375, 0) | 2.4806 | 2.5935 | 2.6025 | 4.4392 | 4.5299 | 5.5795 |
| (0.5, 0.25, 0.5) | 2.4672 | 2.6039 | 2.6067 | 4.4392 | 4.5058 | 5.6103 |
| (0.5, 0.5, 0) | 2.5143 | 2.5821 | 2.5993 | 4.4392 | 4.5259 | 5.6472 |
| (0.5, 0.25, 0) | 2.4673 | 2.6057 | 2.6066 | 4.4393 | 4.5068 | 5.6160 |
| (0, 0.25, 0.25) | 2.4937 | 2.6410 | 2.6568 | 4.4395 | 4.5484 | 5.5524 |
| (0.375, −0.125, 0.25) | 2.4521 | 2.6235 | 2.6358 | 4.4398 | 4.4956 | 5.6325 |
| (0, 0.25, −0.25) | 2.4939 | 2.6419 | 2.6527 | 4.4399 | 4.5531 | 5.5574 |
| (0.5, 0.375, 0) | 2.5008 | 2.5917 | 2.5999 | 4.4399 | 4.5189 | 5.6318 |
| (0.5, 0.25, −0.25) | 2.4667 | 2.6059 | 2.6067 | 4.4401 | 4.5032 | 5.6164 |
| (0, 0.25, 0) | 2.4936 | 2.6375 | 2.6526 | 4.4416 | 4.5505 | 5.5633 |
| (0.375, 0, −0.25) | 2.4256 | 2.6070 | 2.6172 | 4.4439 | 4.5099 | 5.6497 |
| (0.375, 0, 0) | 2.4253 | 2.6027 | 2.6196 | 4.4442 | 4.5104 | 5.6619 |
| (0.25, −0.125, −0.25) | 2.4872 | 2.6694 | 2.6852 | 4.4457 | 4.5243 | 5.5275 |
| (0.375, 0, 0.5) | 2.4262 | 2.6120 | 2.6169 | 4.4459 | 4.5057 | 5.6531 |
| (0.375, 0, 0.25) | 2.4258 | 2.6077 | 2.6192 | 4.4461 | 4.5061 | 5.6620 |
| (0.25, −0.125, 0.5) | 2.4861 | 2.6649 | 2.6871 | 4.4464 | 4.5218 | 5.5114 |
| (0.375, 0.25, 0) | 2.4445 | 2.5956 | 2.6032 | 4.4467 | 4.5273 | 5.5808 |
| (0.375, 0.25, 0.25) | 2.4447 | 2.5958 | 2.6025 | 4.4475 | 4.5268 | 5.5754 |
| (0.375, 0.25, −0.25) | 2.4467 | 2.5918 | 2.6021 | 4.4477 | 4.5236 | 5.5751 |
| (0.375, 0.125, 0) | 2.4182 | 2.5928 | 2.6062 | 4.4479 | 4.5207 | 5.6356 |
| (0.375, 0.25, 0.5) | 2.4470 | 2.5920 | 2.6013 | 4.4485 | 4.5231 | 5.5665 |
| (0.375, 0.125, −0.25) | 2.4192 | 2.5916 | 2.6047 | 4.4488 | 4.5182 | 5.6260 |
| (0.375, 0.125, 0.25) | 2.4173 | 2.5986 | 2.6060 | 4.4495 | 4.5180 | 5.6376 |
| (0.25, −0.125, 0) | 2.4873 | 2.6693 | 2.6866 | 4.4500 | 4.5212 | 5.5436 |
| (0.375, 0.125, 0.5) | 2.4183 | 2.5975 | 2.6045 | 4.4504 | 4.5155 | 5.6208 |
| (0.25, −0.125, 0.25) | 2.4862 | 2.6648 | 2.6885 | 4.4508 | 4.5187 | 5.5128 |
| (0.125, 0.25, −0.25) | 2.4755 | 2.5995 | 2.6119 | 4.4525 | 4.5592 | 5.6089 |
| (0.125, 0.25, 0) | 2.4769 | 2.5984 | 2.6165 | 4.4535 | 4.5587 | 5.6078 |
| (0.25, 0.25, 0) | 2.4493 | 2.5867 | 2.6044 | 4.4536 | 4.5488 | 5.5976 |
| (0.25, 0.25, −0.25) | 2.4490 | 2.5824 | 2.6032 | 4.4537 | 4.5468 | 5.5905 |
| (0.125, 0.25, 0.5) | 2.4755 | 2.6072 | 2.6143 | 4.4542 | 4.5559 | 5.6175 |
| (0.125, 0.25, 0.25) | 2.4769 | 2.6061 | 2.6189 | 4.4551 | 4.5553 | 5.6131 |
| (0.25, 0.25, 0.25) | 2.4450 | 2.5930 | 2.6048 | 4.4556 | 4.5458 | 5.6089 |
| (0.25, 0.25, 0.5) | 2.4444 | 2.5889 | 2.6036 | 4.4556 | 4.5438 | 5.6006 |
| (0.25, 0, −0.25) | 2.4463 | 2.6412 | 2.6559 | 4.4657 | 4.5416 | 5.5676 |
| (0.25, 0, 0) | 2.4494 | 2.6351 | 2.6591 | 4.4673 | 4.5405 | 5.5776 |
| (0.25, 0, 0.5) | 2.4454 | 2.6420 | 2.6570 | 4.4679 | 4.5380 | 5.5625 |
| (0.25, 0.125, 0) | 2.4417 | 2.5977 | 2.6206 | 4.4679 | 4.5509 | 5.6185 |
| (0.25, 0.125, −0.25) | 2.4380 | 2.6009 | 2.6174 | 4.4679 | 4.5505 | 5.6120 |
| (0.25, 0, 0.25) | 2.4488 | 2.6358 | 2.6602 | 4.4695 | 4.5369 | 5.5586 |
| (0.25, 0.125, 0.25) | 2.4391 | 2.6058 | 2.6209 | 4.4703 | 4.5475 | 5.6202 |
| (0.25, 0.125, 0.5) | 2.4351 | 2.6089 | 2.6177 | 4.4703 | 4.5471 | 5.6209 |
| (0.125, 0.125, 0.25) | 2.5000 | 2.6427 | 2.6628 | 4.4833 | 4.5721 | 5.4939 |
| (0.125, 0.125, −0.25) | 2.4977 | 2.6457 | 2.6565 | 4.4808 | 4.5759 | 5.5131 |
| (0.125, 0.125, 0.5) | 2.4986 | 2.6487 | 2.6598 | 4.4819 | 4.5738 | 5.4982 |
| (0.125, 0.125, 0) | 2.4992 | 2.6397 | 2.6595 | 4.4822 | 4.5741 | 5.5158 |

BoltzTraP2 returned 2.7502 eV for the valence band's top and 4.3907 eV for the conduction band's bottom. Their difference is a gap of 1.641 eV, against 1.046 eV in the run that relaxed the cell, which had rVV10 and other settings, and no Hubbard term. The gap is left as it is, with no hybrid's correction.

A series can swing between its points, so 40 further k-points beside the edges were calculated and kept out of the fit:

| k | V1 calculated | V1 fitted | C1 calculated | C1 fitted |
| --- | --- | --- | --- | --- |
| (0.004, −0.009, −0.011) | 2.7480 | 2.7480 | 4.4970 | 4.4971 |
| (−0.02, −0.007, 0.028) | 2.7466 | 2.7466 | 4.4969 | 4.4969 |
| (−0.012, 0.024, −0.071) | 2.7475 | 2.7475 | 4.4960 | 4.4960 |
| (−0.051, 0.044, 0.057) | 2.7452 | 2.7451 | 4.4913 | 4.4913 |
| (0.004, −0.009, 0.239) | 2.7490 | 2.7490 | 4.4946 | 4.4945 |
| (−0.02, −0.007, 0.278) | 2.7477 | 2.7477 | 4.4935 | 4.4935 |
| (−0.012, 0.024, 0.179) | 2.7478 | 2.7478 | 4.4943 | 4.4943 |
| (−0.051, 0.044, 0.307) | 2.7461 | 2.7461 | 4.4870 | 4.4871 |
| (0.004, −0.009, 0.489) | 2.7501 | 2.7501 | 4.4913 | 4.4914 |
| (−0.02, −0.007, −0.472) | 2.7488 | 2.7488 | 4.4915 | 4.4916 |
| (−0.012, 0.024, 0.429) | 2.7493 | 2.7493 | 4.4906 | 4.4906 |
| (−0.051, 0.044, −0.443) | 2.7473 | 2.7472 | 4.4866 | 4.4867 |
| (0.004, 0.491, −0.011) | 2.6144 | 2.6144 | 4.3967 | 4.3967 |
| (−0.02, 0.494, 0.028) | 2.6148 | 2.6148 | 4.3966 | 4.3965 |
| (−0.012, −0.476, −0.071) | 2.6144 | 2.6143 | 4.3974 | 4.3974 |
| (−0.051, −0.456, 0.057) | 2.6134 | 2.6134 | 4.4002 | 4.4002 |
| (0.004, 0.491, 0.239) | 2.6135 | 2.6135 | 4.3963 | 4.3962 |
| (−0.02, 0.494, 0.278) | 2.6142 | 2.6141 | 4.3955 | 4.3955 |
| (−0.012, −0.476, 0.179) | 2.6132 | 2.6132 | 4.3968 | 4.3968 |
| (−0.051, −0.456, 0.307) | 2.6119 | 2.6119 | 4.3989 | 4.3989 |
| (0.004, 0.491, 0.489) | 2.6121 | 2.6120 | 4.3955 | 4.3955 |
| (−0.02, 0.494, −0.472) | 2.6125 | 2.6124 | 4.3954 | 4.3954 |
| (−0.012, −0.476, 0.429) | 2.6119 | 2.6118 | 4.3961 | 4.3961 |
| (−0.051, −0.456, −0.443) | 2.6114 | 2.6114 | 4.3997 | 4.3997 |
| (0.129, −0.384, 0.489) | 2.6426 | 2.6426 | 4.3929 | 4.3929 |
| (0.105, −0.381, −0.472) | 2.6406 | 2.6405 | 4.3942 | 4.3941 |
| (0.113, −0.351, 0.429) | 2.6496 | 2.6496 | 4.3984 | 4.3984 |
| (0.074, −0.331, −0.443) | 2.6494 | 2.6494 | 4.4047 | 4.4047 |
| (0.129, −0.384, −0.261) | 2.6414 | 2.6414 | 4.3945 | 4.3945 |
| (0.105, −0.381, −0.222) | 2.6390 | 2.6390 | 4.3967 | 4.3966 |
| (0.113, −0.351, −0.321) | 2.6491 | 2.6491 | 4.3980 | 4.3980 |
| (0.074, −0.331, −0.193) | 2.6472 | 2.6473 | 4.4079 | 4.4079 |
| (0.129, −0.134, 0.239) | 2.7278 | 2.7278 | 4.4614 | 4.4614 |
| (0.105, −0.131, 0.278) | 2.7307 | 2.7307 | 4.4637 | 4.4638 |
| (0.113, −0.101, 0.179) | 2.7348 | 2.7348 | 4.4735 | 4.4734 |
| (0.074, −0.081, 0.307) | 2.7422 | 2.7422 | 4.4803 | 4.4802 |
| (0.129, −0.134, 0.489) | 2.7279 | 2.7279 | 4.4554 | 4.4554 |
| (0.105, −0.131, −0.472) | 2.7305 | 2.7306 | 4.4584 | 4.4585 |
| (0.113, −0.101, 0.429) | 2.7354 | 2.7354 | 4.4682 | 4.4682 |
| (0.074, −0.081, −0.443) | 2.7420 | 2.7420 | 4.4763 | 4.4764 |

Over all the bands, weighted by how near each level is to its edge, the root mean square miss is 0.1 meV. The series overshoots the calculated edges by 3 meV at most.

#### Valleys and band edges

A valley is a minimum of a band's distance from the gap. Minima with a barrier of under 15 meV between them count as one valley, which is placed at a point of symmetry if it holds one, and its depth is that of its lowest point. These lie within 0.3 eV of their edge. Copies are those that symmetry makes, less any that are joined in that way, and more copies or bands hold more carriers at the same energy. Each band here holds one electron to a cell, since the two spins are counted apart.

| Carriers | k | Depth (eV) | Copies | Bands |
| --- | --- | --- | --- | --- |
| holes | (0, 0, 0.5) | 0.000 | 1 | 1 |
| holes | (0, 0, 0) | 0.024 | 1 | 1 |
| holes | (0, 0, 0.5) | 0.187 | 1 | 2 |
| holes | (0, 0, 0.5) | 0.233 | 1 | 1 |
| holes | (0, 0, 0) | 0.237 | 1 | 1 |
| electrons | (0, 0.5, 0.5) | 0.000 | 1 | 1 |
| electrons | (0.5, 0, 0.5) | 0.101 | 1 | 1 |

The highest valence band is 0.17 eV wide among the calculated points, and the lowest conduction band 0.10 eV.

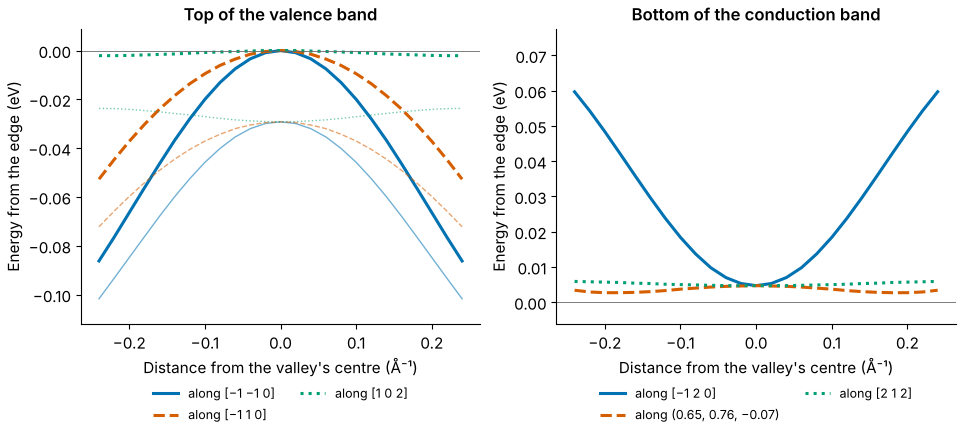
The interpolated bands of state S2 of LiCrGaCuCl6 (S7) near each edge, in r²SCAN+U, along the three principal axes of that side's conductivity. Thick lines are the band at the edge, and thin ones any of the next three that come into view. The two panels have their own scales.

The band at the holes' edge, in eV from that edge, through k = (0, 0, 0.5):

| Distance (Å⁻¹) | Along [−1 −1 0] | Along [−1 1 0] | Along [1 0 2] |
| --- | --- | --- | --- |
| −0.24 | −0.0862 | −0.0527 | −0.0021 |
| −0.22 | −0.0765 | −0.0447 | −0.0021 |
| −0.20 | −0.0664 | −0.0372 | −0.0020 |
| −0.18 | −0.0563 | −0.0303 | −0.0018 |
| −0.16 | −0.0464 | −0.0240 | −0.0016 |
| −0.14 | −0.0368 | −0.0185 | −0.0014 |
| −0.12 | −0.0280 | −0.0136 | −0.0011 |
| −0.10 | −0.0200 | −0.0095 | −0.0008 |
| −0.08 | −0.0131 | −0.0061 | −0.0006 |
| −0.06 | −0.0075 | −0.0035 | −0.0004 |
| −0.04 | −0.0034 | −0.0015 | −0.0002 |
| −0.02 | −0.0009 | −0.0004 | 0.0000 |
| 0.00 | 0.0000 | 0.0000 | 0.0000 |
| 0.02 | −0.0009 | −0.0004 | 0.0000 |
| 0.04 | −0.0034 | −0.0015 | −0.0002 |
| 0.06 | −0.0075 | −0.0035 | −0.0004 |
| 0.08 | −0.0131 | −0.0061 | −0.0006 |
| 0.10 | −0.0200 | −0.0095 | −0.0008 |
| 0.12 | −0.0280 | −0.0136 | −0.0011 |
| 0.14 | −0.0368 | −0.0185 | −0.0014 |
| 0.16 | −0.0464 | −0.0240 | −0.0016 |
| 0.18 | −0.0563 | −0.0303 | −0.0018 |
| 0.20 | −0.0664 | −0.0372 | −0.0020 |
| 0.22 | −0.0765 | −0.0447 | −0.0021 |
| 0.24 | −0.0862 | −0.0527 | −0.0021 |

Its rise is its mean move away from the gap at ±0.04 Å⁻¹, and a parabola has m/mₑ = 3.81 eV Å² × k² over that rise. These masses are the fitted series' at this one point, and the next section's average over all the warm carriers.

| Along | Rise (meV) | Mass (mₑ) |
| --- | --- | --- |
| [−1 −1 0] | 3.40 | 1.8 |
| [−1 1 0] | 1.50 | 4.1 |
| [1 0 2] | 0.20 | flat |

The band at the electrons' edge, in eV from that edge, through k = (0, 0.5, 0.5):

| Distance (Å⁻¹) | Along [−1 2 0] | Along (0.65, 0.76, −0.07) | Along [2 1 2] |
| --- | --- | --- | --- |
| −0.24 | 0.0597 | 0.0034 | 0.0059 |
| −0.22 | 0.0543 | 0.0029 | 0.0058 |
| −0.20 | 0.0484 | 0.0027 | 0.0057 |
| −0.18 | 0.0422 | 0.0027 | 0.0056 |
| −0.16 | 0.0359 | 0.0028 | 0.0054 |
| −0.14 | 0.0297 | 0.0030 | 0.0053 |
| −0.12 | 0.0238 | 0.0033 | 0.0051 |
| −0.10 | 0.0184 | 0.0037 | 0.0050 |
| −0.08 | 0.0137 | 0.0040 | 0.0049 |
| −0.06 | 0.0098 | 0.0043 | 0.0048 |
| −0.04 | 0.0070 | 0.0045 | 0.0047 |
| −0.02 | 0.0053 | 0.0046 | 0.0047 |
| 0.00 | 0.0047 | 0.0047 | 0.0047 |
| 0.02 | 0.0053 | 0.0046 | 0.0047 |
| 0.04 | 0.0070 | 0.0045 | 0.0047 |
| 0.06 | 0.0098 | 0.0043 | 0.0048 |
| 0.08 | 0.0137 | 0.0040 | 0.0049 |
| 0.10 | 0.0184 | 0.0037 | 0.0050 |
| 0.12 | 0.0238 | 0.0033 | 0.0051 |
| 0.14 | 0.0297 | 0.0030 | 0.0053 |
| 0.16 | 0.0359 | 0.0028 | 0.0054 |
| 0.18 | 0.0422 | 0.0027 | 0.0056 |
| 0.20 | 0.0484 | 0.0027 | 0.0057 |
| 0.22 | 0.0543 | 0.0029 | 0.0058 |
| 0.24 | 0.0597 | 0.0034 | 0.0059 |

Its rises and masses are found in the same way.

| Along | Rise (meV) | Mass (mₑ) |
| --- | --- | --- |
| [−1 2 0] | 2.30 | 2.7 |
| (0.65, 0.76, −0.07) | −0.20 | flat |
| [2 1 2] | 0.00 | flat |

#### Effective masses

The mass that counts for conduction averages over every valley and band that the carriers occupy. With one time τ between collisions, σ = ne²τ/m, so the calculated σ/τ and n give the tensor 1/m without any knowledge of τ.

For holes at 300 K, BoltzTraP2 returned these densities and conductivities, with σ/τ in 10¹⁶ S/(m s):

| Fermi level into the band (eV) | Holes per cm³ | xx | xy | xz | yy | yz | zz |
| --- | --- | --- | --- | --- | --- | --- | --- |
| −0.250 | 1.21×10¹⁶ | 0.0073 | 0.0023 | 0.0000 | 0.0095 | 0.0001 | 0.0001 |
| −0.230 | 2.63×10¹⁶ | 0.0158 | 0.0049 | 0.0000 | 0.0205 | 0.0002 | 0.0001 |
| −0.210 | 5.71×10¹⁶ | 0.0342 | 0.0107 | 0.0000 | 0.0445 | 0.0004 | 0.0003 |
| −0.190 | 1.24×10¹⁷ | 0.0741 | 0.0231 | −0.0001 | 0.0964 | 0.0008 | 0.0006 |
| −0.170 | 2.68×10¹⁷ | 0.1605 | 0.0502 | −0.0002 | 0.2089 | 0.0017 | 0.0014 |
| −0.150 | 5.81×10¹⁷ | 0.3476 | 0.1086 | −0.0005 | 0.4525 | 0.0038 | 0.0030 |
| −0.130 | 1.26×10¹⁸ | 0.7523 | 0.2350 | −0.0011 | 0.9792 | 0.0081 | 0.0066 |
| −0.110 | 2.72×10¹⁸ | 1.6253 | 0.5075 | −0.0023 | 2.1150 | 0.0176 | 0.0142 |
| −0.090 | 5.86×10¹⁸ | 3.4980 | 1.0911 | −0.0050 | 4.5490 | 0.0379 | 0.0307 |
| −0.070 | 1.26×10¹⁹ | 7.4684 | 2.3239 | −0.0107 | 9.6992 | 0.0810 | 0.0657 |
| −0.050 | 2.66×10¹⁹ | 15.6865 | 4.8564 | −0.0229 | 20.3143 | 0.1707 | 0.1386 |
| −0.030 | 5.49×10¹⁹ | 31.9229 | 9.7826 | −0.0477 | 41.1106 | 0.3494 | 0.2846 |

Between those rows, the 1.0×10¹⁷ holes per cm³ of a net doping of 10¹⁷ have this σ/τ, in the same unit:

```
    0.059889     0.018720    -0.000085
    0.018720     0.077977     0.000647
   -0.000085     0.000647     0.000525
```

Dividing by ne²/mₑ = 0.2818, also in that unit, gives 1/m in 1/mₑ:

```
    0.21253     0.06643    -0.00030
    0.06643     0.27672     0.00230
   -0.00030     0.00230     0.00186
```

Its principal masses are 3.1 along [1 1 0], 5.9 along [1 −1 0] and over 30 along [1 0 2]. The conductivity mass of grains side by side is their harmonic mean, 6.11 mₑ. The Fermi level lies 0.195 eV from the edge, inside the gap, where one parabolic band of free electrons would hold 1.30×10¹⁶ per cm³. The density-of-states mass is therefore (1.00×10¹⁷/1.30×10¹⁶)^(2/3) = 3.89 mₑ.

With four different tenths of the k-points left out of the fit, though never the two at the edges, the conductivity mass is 6.108, 6.107, 6.124 and 6.120. Its largest change, 0.015 mₑ, is taken as the error from the sampling.

For electrons at 300 K, BoltzTraP2 returned these densities and conductivities, with σ/τ in 10¹⁶ S/(m s):

| Fermi level into the band (eV) | Electrons per cm³ | xx | xy | xz | yy | yz | zz |
| --- | --- | --- | --- | --- | --- | --- | --- |
| −0.281 | 1.04×10¹⁶ | 0.0030 | −0.0021 | 0.0000 | 0.0023 | 0.0000 | 0.0001 |
| −0.261 | 2.25×10¹⁶ | 0.0064 | −0.0046 | −0.0001 | 0.0049 | 0.0000 | 0.0002 |
| −0.241 | 4.87×10¹⁶ | 0.0139 | −0.0100 | −0.0002 | 0.0107 | 0.0000 | 0.0005 |
| −0.221 | 1.06×10¹⁷ | 0.0302 | −0.0216 | −0.0005 | 0.0232 | 0.0001 | 0.0012 |
| −0.201 | 2.29×10¹⁷ | 0.0654 | −0.0468 | −0.0011 | 0.0502 | 0.0001 | 0.0025 |
| −0.181 | 4.96×10¹⁷ | 0.1418 | −0.1014 | −0.0023 | 0.1088 | 0.0003 | 0.0054 |
| −0.161 | 1.07×10¹⁸ | 0.3072 | −0.2195 | −0.0051 | 0.2358 | 0.0006 | 0.0118 |
| −0.141 | 2.33×10¹⁸ | 0.6648 | −0.4752 | −0.0110 | 0.5102 | 0.0014 | 0.0255 |
| −0.121 | 5.03×10¹⁸ | 1.4361 | −1.0264 | −0.0237 | 1.1022 | 0.0030 | 0.0550 |
| −0.101 | 1.09×10¹⁹ | 3.0900 | −2.2086 | −0.0510 | 2.3717 | 0.0064 | 0.1179 |
| −0.081 | 2.33×10¹⁹ | 6.5928 | −4.7125 | −0.1085 | 5.0605 | 0.0136 | 0.2498 |
| −0.061 | 4.95×10¹⁹ | 13.8207 | −9.8802 | −0.2264 | 10.6101 | 0.0285 | 0.5159 |

Between those rows, the 1.0×10¹⁷ electrons per cm³ of a net doping of 10¹⁷ have this σ/τ, in the same unit:

```
    0.028604    -0.020443    -0.000473
   -0.020443     0.021952     0.000059
   -0.000473     0.000059     0.001098
```

Dividing by ne²/mₑ = 0.2818, also in that unit, gives 1/m in 1/mₑ:

```
    0.10151    -0.07255    -0.00168
   -0.07255     0.07790     0.00021
   -0.00168     0.00021     0.00390
```

Its principal masses are 6.1 along [1 −2 0], over 30 along (0.65, 0.76, −0.07) and over 30 along [2 1 2]. The conductivity mass of grains side by side is their harmonic mean, 16.4 mₑ. The Fermi level lies 0.222 eV from the edge, inside the gap, where one parabolic band of free electrons would hold 4.69×10¹⁵ per cm³. The density-of-states mass is therefore (1.00×10¹⁷/4.69×10¹⁵)^(2/3) = 7.69 mₑ.

With four different tenths of the k-points left out of the fit, though never the two at the edges, the conductivity mass is 16.38, 16.40, 16.40 and 16.37. Its largest change, 0.036 mₑ, is taken as the error from the sampling. BoltzTraP2's four fits and sums, for both carriers, took 16 s on 4 CPUs (AMD EPYC).

Hotter carriers reach further from the edge, where a band is no longer a parabola and other valleys begin:

| Carriers | T (K) | Lightest | Middle | Heaviest | Conductivity mass | Density-of-states mass |
| --- | --- | --- | --- | --- | --- | --- |
| holes | 300 | 3.14 | 5.85 | over 30 | 6.11 | 3.89 |
| holes | 600 | 6.70 | 11.1 | over 30 | 12.5 | 4.40 |
| holes | 900 | 11.7 | 17.9 | over 30 | 21.1 | 4.68 |
| electrons | 300 | 6.13 | over 30 | over 30 | 16.4 | 7.69 |
| electrons | 600 | 11.4 | over 30 | over 30 | over 30 | 6.37 |
| electrons | 900 | 16.9 | over 30 | over 30 | over 30 | 5.41 |

#### The undoped crystal

A band holds carriers as N = 2(m kT/2πħ²)^(3/2) levels at its edge would, with m the density-of-states mass above. Heat then excites nᵢ = √(N_c N_v) exp(−E_g/2kT) of each kind. The gap is 1.641 eV, as these bands have it, and is kept at its value for atoms at rest.

| T (K) | N_c (per cm³) | N_v (per cm³) | E_g/2kT | nᵢ (per cm³) | Fermi level above the valence top (eV) |
| --- | --- | --- | --- | --- | --- |
| 300 | 5.35×10²⁰ | 1.92×10²⁰ | 31.73 | 5.33×10⁶ | 0.807 |
| 600 | 1.14×10²¹ | 6.55×10²⁰ | 15.86 | 1.11×10¹⁴ | 0.806 |
| 900 | 1.64×10²¹ | 1.32×10²¹ | 10.58 | 3.76×10¹⁶ | 0.812 |

#### Limits

A mass's error bar is its largest change when a tenth of the k-points is left out of the fit. That covers the sampling alone, and not the functional or the model. Any open shell's filling is the one in which the run settled, and wasn't compared with others. No Boltzmann mobility is given. Moments that heat has disordered would scatter the carriers and change their bands, which this calculation leaves out. Whether the crystal can be doped is a question for its defects.

## Thermoelectric transport

The bands are VASP's, in r²SCAN, with a Hubbard U where the polymorph has one.

### Thermoelectric transport in LiCrGaCuCl6 (S7)

State S7 stands for the polymorph. Values are also given for S2, which has no share of its own. The bands, and any rates of scattering, are those of the calculation of the carriers.

### Ordering S7

#### From the bands alone

The Seebeck coefficient S is the mean entropy that a carrier takes with it, over its charge. It depends on how the time between collisions changes with energy, and not on its size, so with few carriers, all of one kind, the bands nearly settle it. Rigid bands are filled to each doping. Two simple models show how much it hangs on the scattering: one time for all carriers, and a rate in proportion to the density of states, as sound waves give. σ/τ is the conductivity for each second of that one time. A mean S is tr(σS)/tr σ, in which each direction counts by its conductivity, so off-diagonal terms can put it outside the three entries shown. The second model's rate can turn the sign of S, which is that model's doing and no prediction. Where heat excites about as many carriers as the doping gives, electrons and holes cancel in S, which then hangs on the gap and on the ratio of their times.

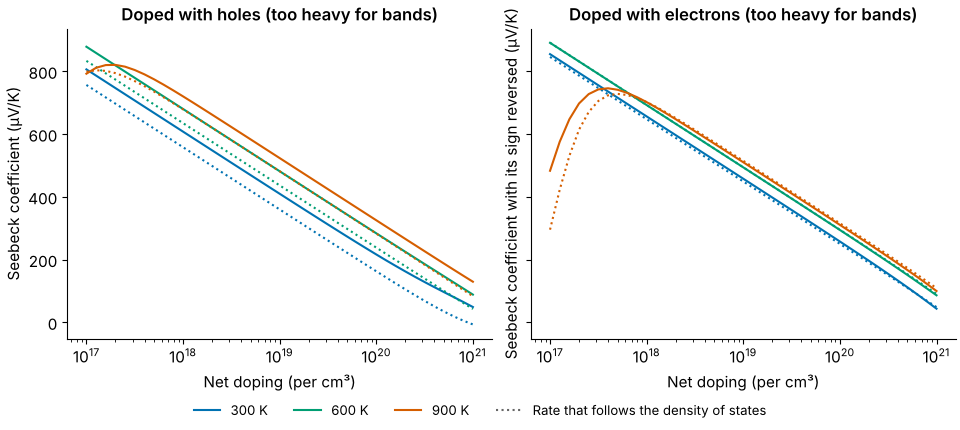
The Seebeck coefficient of state S7 of LiCrGaCuCl6 from its bands alone, for grains side by side. Solid lines give every carrier the same time between collisions, and dotted ones a rate of scattering in proportion to the density of states. Where the carriers are too heavy for bands, the values are only formal.

With holes, which are too heavy for band transport, so that these are formal values, BoltzTraP2's sums give the following, with S in μV/K:

| T (K) | Net doping per cm³ | Fermi level into the band (eV) | S xx | S yy | S zz | Mean S | Mean S in the second model | σ/τ (S/(m s)) |
| --- | --- | --- | --- | --- | --- | --- | --- | --- |
| 300 | 10¹⁷ | −0.192 | +813 | +804 | +852 | +806 | +757 | 4.01×10¹⁴ |
| 300 | 3×10¹⁷ | −0.164 | +718 | +709 | +757 | +712 | +662 | 1.20×10¹⁵ |
| 300 | 10¹⁸ | −0.132 | +614 | +605 | +654 | +608 | +558 | 4.01×10¹⁵ |
| 300 | 3×10¹⁸ | −0.104 | +520 | +511 | +559 | +513 | +463 | 1.20×10¹⁶ |
| 300 | 10¹⁹ | −0.072 | +416 | +407 | +457 | +410 | +360 | 3.98×10¹⁶ |
| 300 | 3×10¹⁹ | −0.043 | +323 | +313 | +365 | +316 | +265 | 1.17×10¹⁷ |
| 300 | 10²⁰ | −0.008 | +223 | +213 | +269 | +216 | +163 | 3.68×10¹⁷ |
| 300 | 3×10²⁰ | +0.029 | +139 | +127 | +186 | +132 | +73 | 9.40×10¹⁷ |
| 300 | 10²¹ | +0.083 | +57 | +39 | +93 | +49 | −7 | 1.98×10¹⁸ |
| 600 | 10¹⁷ | −0.447 | +885 | +872 | +920 | +878 | +833 | 2.02×10¹⁴ |
| 600 | 3×10¹⁷ | −0.390 | +791 | +777 | +825 | +784 | +739 | 6.06×10¹⁴ |
| 600 | 10¹⁸ | −0.328 | +687 | +674 | +721 | +680 | +635 | 2.02×10¹⁵ |
| 600 | 3×10¹⁸ | −0.271 | +592 | +579 | +627 | +585 | +540 | 6.05×10¹⁵ |
| 600 | 10¹⁹ | −0.208 | +489 | +475 | +523 | +482 | +436 | 2.01×10¹⁶ |
| 600 | 3×10¹⁹ | −0.151 | +394 | +381 | +428 | +387 | +342 | 5.97×10¹⁶ |
| 600 | 10²⁰ | −0.087 | +291 | +277 | +325 | +284 | +238 | 1.92×10¹⁷ |
| 600 | 3×10²⁰ | −0.025 | +198 | +183 | +230 | +190 | +144 | 5.21×10¹⁷ |
| 600 | 10²¹ | +0.054 | +96 | +79 | +124 | +88 | +43 | 1.26×10¹⁸ |
| 900 | 10¹⁷ | −0.713 | +740 | +852 | +661 | +792 | +799 | 1.47×10¹⁴ |
| 900 | 3×10¹⁷ | −0.637 | +803 | +810 | +809 | +807 | +772 | 3.73×10¹⁴ |
| 900 | 10¹⁸ | −0.545 | +725 | +715 | +747 | +720 | +679 | 1.21×10¹⁵ |
| 900 | 3×10¹⁸ | −0.460 | +633 | +621 | +656 | +627 | +585 | 3.63×10¹⁵ |
| 900 | 10¹⁹ | −0.366 | +529 | +517 | +553 | +524 | +482 | 1.21×10¹⁶ |
| 900 | 3×10¹⁹ | −0.281 | +435 | +423 | +458 | +429 | +387 | 3.60×10¹⁶ |
| 900 | 10²⁰ | −0.186 | +331 | +319 | +354 | +325 | +283 | 1.17×10¹⁷ |
| 900 | 3×10²⁰ | −0.096 | +237 | +225 | +259 | +231 | +188 | 3.28×10¹⁷ |
| 900 | 10²¹ | +0.011 | +135 | +123 | +153 | +130 | +83 | 8.74×10¹⁷ |

With four different tenths of the k-points left out of the fit, the mean S at 300 K and 10¹⁹ holes per cm³ is +409.8, +409.9, +410.1 and +409.9.

With electrons, which are too heavy for band transport, so that these are formal values, BoltzTraP2's sums give the following, with S in μV/K:

| T (K) | Net doping per cm³ | Fermi level into the band (eV) | S xx | S yy | S zz | Mean S | Mean S in the second model | σ/τ (S/(m s)) |
| --- | --- | --- | --- | --- | --- | --- | --- | --- |
| 300 | 10¹⁷ | −0.222 | −856 | −849 | −819 | −855 | −846 | 1.58×10¹⁴ |
| 300 | 3×10¹⁷ | −0.194 | −761 | −754 | −724 | −760 | −751 | 4.74×10¹⁴ |
| 300 | 10¹⁸ | −0.162 | −657 | −651 | −620 | −656 | −647 | 1.58×10¹⁵ |
| 300 | 3×10¹⁸ | −0.134 | −563 | −556 | −526 | −562 | −553 | 4.73×10¹⁵ |
| 300 | 10¹⁹ | −0.103 | −459 | −452 | −422 | −458 | −449 | 1.57×10¹⁶ |
| 300 | 3×10¹⁹ | −0.074 | −364 | −357 | −327 | −363 | −354 | 4.67×10¹⁶ |
| 300 | 10²⁰ | −0.041 | −258 | −253 | −224 | −258 | −250 | 1.50×10¹⁷ |
| 300 | 3×10²⁰ | −0.009 | −158 | −157 | −132 | −159 | −154 | 4.05×10¹⁷ |
| 300 | 10²¹ | +0.039 | −31 | −55 | −65 | −44 | −49 | 8.91×10¹⁷ |
| 600 | 10¹⁷ | −0.481 | −878 | −902 | −901 | −891 | −891 | 8.59×10¹³ |
| 600 | 3×10¹⁷ | −0.425 | −784 | −807 | −807 | −796 | −796 | 2.58×10¹⁴ |
| 600 | 10¹⁸ | −0.362 | −680 | −704 | −703 | −692 | −693 | 8.59×10¹⁴ |
| 600 | 3×10¹⁸ | −0.306 | −585 | −609 | −608 | −598 | −598 | 2.57×10¹⁵ |
| 600 | 10¹⁹ | −0.243 | −481 | −505 | −505 | −494 | −494 | 8.56×10¹⁵ |
| 600 | 3×10¹⁹ | −0.186 | −386 | −410 | −410 | −399 | −399 | 2.55×10¹⁶ |
| 600 | 10²⁰ | −0.122 | −281 | −307 | −308 | −294 | −295 | 8.28×10¹⁶ |
| 600 | 3×10²⁰ | −0.061 | −181 | −212 | −216 | −197 | −199 | 2.30×10¹⁷ |
| 600 | 10²¹ | +0.020 | −60 | −109 | −123 | −86 | −91 | 5.82×10¹⁷ |
| 900 | 10¹⁷ | −0.739 | −512 | +94 | −719 | −483 | −295 | 8.52×10¹³ |
| 900 | 3×10¹⁷ | −0.663 | −719 | −553 | −798 | −740 | −700 | 1.87×10¹⁴ |
| 900 | 10¹⁸ | −0.571 | −685 | −693 | −724 | −702 | −702 | 5.92×10¹⁴ |
| 900 | 3×10¹⁸ | −0.486 | −597 | −625 | −632 | −613 | −618 | 1.77×10¹⁵ |
| 900 | 10¹⁹ | −0.392 | −494 | −524 | −529 | −510 | −515 | 5.87×10¹⁵ |
| 900 | 3×10¹⁹ | −0.307 | −399 | −430 | −434 | −415 | −420 | 1.75×10¹⁶ |
| 900 | 10²⁰ | −0.211 | −294 | −325 | −330 | −311 | −316 | 5.72×10¹⁶ |
| 900 | 3×10²⁰ | −0.121 | −195 | −229 | −235 | −213 | −219 | 1.61×10¹⁷ |
| 900 | 10²¹ | −0.007 | −76 | −119 | −126 | −100 | −109 | 4.30×10¹⁷ |

With four different tenths of the k-points left out of the fit, the mean S at 300 K and 10¹⁹ electrons per cm³ is −457.7, −457.7, −457.6 and −457.7.

### Ordering S2

#### From the bands alone

The Seebeck coefficient S is the mean entropy that a carrier takes with it, over its charge. It depends on how the time between collisions changes with energy, and not on its size, so with few carriers, all of one kind, the bands nearly settle it. Rigid bands are filled to each doping. Two simple models show how much it hangs on the scattering: one time for all carriers, and a rate in proportion to the density of states, as sound waves give. σ/τ is the conductivity for each second of that one time. A mean S is tr(σS)/tr σ, in which each direction counts by its conductivity, so off-diagonal terms can put it outside the three entries shown. The second model's rate can turn the sign of S, which is that model's doing and no prediction. Where heat excites about as many carriers as the doping gives, electrons and holes cancel in S, which then hangs on the gap and on the ratio of their times.

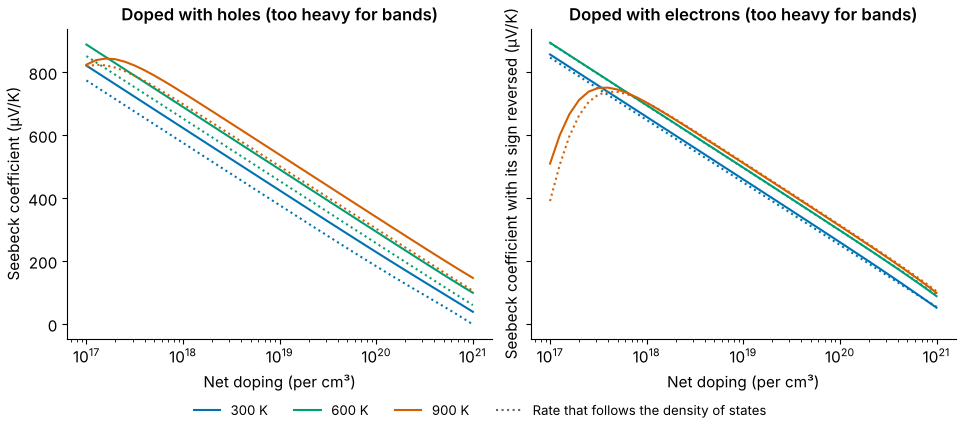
The Seebeck coefficient of state S2 of LiCrGaCuCl6 (S7) from its bands alone, for grains side by side. Solid lines give every carrier the same time between collisions, and dotted ones a rate of scattering in proportion to the density of states. Where the carriers are too heavy for bands, the values are only formal.

With holes, which are too heavy for band transport, so that these are formal values, BoltzTraP2's sums give the following, with S in μV/K:

| T (K) | Net doping per cm³ | Fermi level into the band (eV) | S xx | S yy | S zz | Mean S | Mean S in the second model | σ/τ (S/(m s)) |
| --- | --- | --- | --- | --- | --- | --- | --- | --- |
| 300 | 10¹⁷ | −0.195 | +829 | +817 | +857 | +821 | +774 | 4.61×10¹⁴ |
| 300 | 3×10¹⁷ | −0.167 | +735 | +723 | +762 | +727 | +680 | 1.38×10¹⁵ |
| 300 | 10¹⁸ | −0.136 | +631 | +619 | +658 | +623 | +576 | 4.61×10¹⁵ |
| 300 | 3×10¹⁸ | −0.107 | +536 | +524 | +564 | +528 | +481 | 1.38×10¹⁶ |
| 300 | 10¹⁹ | −0.076 | +433 | +421 | +460 | +425 | +378 | 4.58×10¹⁶ |
| 300 | 3×10¹⁹ | −0.047 | +339 | +327 | +367 | +331 | +284 | 1.36×10¹⁷ |
| 300 | 10²⁰ | −0.013 | +236 | +225 | +266 | +229 | +184 | 4.32×10¹⁷ |
| 300 | 3×10²⁰ | +0.024 | +145 | +134 | +180 | +138 | +96 | 1.14×10¹⁸ |
| 300 | 10²¹ | +0.077 | +46 | +35 | +98 | +39 | −1 | 2.40×10¹⁸ |
| 600 | 10¹⁷ | −0.454 | +895 | +885 | +921 | +888 | +852 | 2.26×10¹⁴ |
| 600 | 3×10¹⁷ | −0.398 | +800 | +790 | +826 | +794 | +757 | 6.78×10¹⁴ |
| 600 | 10¹⁸ | −0.335 | +697 | +686 | +722 | +690 | +653 | 2.26×10¹⁵ |
| 600 | 3×10¹⁸ | −0.278 | +602 | +592 | +628 | +595 | +559 | 6.77×10¹⁵ |
| 600 | 10¹⁹ | −0.216 | +498 | +488 | +524 | +492 | +455 | 2.25×10¹⁶ |
| 600 | 3×10¹⁹ | −0.159 | +404 | +393 | +429 | +397 | +360 | 6.69×10¹⁶ |
| 600 | 10²⁰ | −0.095 | +300 | +290 | +326 | +293 | +257 | 2.16×10¹⁷ |
| 600 | 3×10²⁰ | −0.034 | +206 | +196 | +231 | +200 | +163 | 5.90×10¹⁷ |
| 600 | 10²¹ | +0.043 | +106 | +96 | +126 | +99 | +60 | 1.45×10¹⁸ |
| 900 | 10¹⁷ | −0.727 | +787 | +833 | +694 | +824 | +819 | 1.58×10¹⁴ |
| 900 | 3×10¹⁷ | −0.650 | +823 | +823 | +821 | +825 | +793 | 4.10×10¹⁴ |
| 900 | 10¹⁸ | −0.557 | +740 | +732 | +753 | +735 | +699 | 1.34×10¹⁵ |
| 900 | 3×10¹⁸ | −0.472 | +647 | +639 | +661 | +642 | +605 | 4.01×10¹⁵ |
| 900 | 10¹⁹ | −0.379 | +544 | +535 | +558 | +538 | +501 | 1.33×10¹⁶ |
| 900 | 3×10¹⁹ | −0.293 | +449 | +441 | +463 | +444 | +407 | 3.97×10¹⁶ |
| 900 | 10²⁰ | −0.198 | +346 | +337 | +360 | +340 | +303 | 1.30×10¹⁷ |
| 900 | 3×10²⁰ | −0.110 | +252 | +244 | +265 | +246 | +209 | 3.66×10¹⁷ |
| 900 | 10²¹ | −0.005 | +152 | +144 | +160 | +147 | +106 | 1.00×10¹⁸ |

With four different tenths of the k-points left out of the fit, the mean S at 300 K and 10¹⁹ holes per cm³ is +424.8, +424.8, +425.1 and +424.9.

With electrons, which are too heavy for band transport, so that these are formal values, BoltzTraP2's sums give the following, with S in μV/K:

| T (K) | Net doping per cm³ | Fermi level into the band (eV) | S xx | S yy | S zz | Mean S | Mean S in the second model | σ/τ (S/(m s)) |
| --- | --- | --- | --- | --- | --- | --- | --- | --- |
| 300 | 10¹⁷ | −0.222 | −866 | −852 | −819 | −857 | −847 | 1.72×10¹⁴ |
| 300 | 3×10¹⁷ | −0.194 | −771 | −757 | −724 | −762 | −752 | 5.16×10¹⁴ |
| 300 | 10¹⁸ | −0.162 | −667 | −653 | −620 | −658 | −649 | 1.72×10¹⁵ |
| 300 | 3×10¹⁸ | −0.134 | −573 | −559 | −526 | −564 | −554 | 5.16×10¹⁵ |
| 300 | 10¹⁹ | −0.103 | −469 | −455 | −422 | −460 | −450 | 1.71×10¹⁶ |
| 300 | 3×10¹⁹ | −0.074 | −374 | −359 | −327 | −365 | −355 | 5.09×10¹⁶ |
| 300 | 10²⁰ | −0.041 | −271 | −254 | −222 | −260 | −251 | 1.64×10¹⁷ |
| 300 | 3×10²⁰ | −0.009 | −177 | −154 | −126 | −163 | −157 | 4.43×10¹⁷ |
| 300 | 10²¹ | +0.038 | −88 | −27 | −25 | −52 | −55 | 9.93×10¹⁷ |
| 600 | 10¹⁷ | −0.483 | −920 | −875 | −872 | −894 | −893 | 9.23×10¹³ |
| 600 | 3×10¹⁷ | −0.426 | −826 | −780 | −778 | −799 | −799 | 2.77×10¹⁴ |
| 600 | 10¹⁸ | −0.364 | −722 | −676 | −674 | −696 | −695 | 9.22×10¹⁴ |
| 600 | 3×10¹⁸ | −0.307 | −627 | −582 | −579 | −601 | −600 | 2.77×10¹⁵ |
| 600 | 10¹⁹ | −0.245 | −524 | −478 | −475 | −497 | −497 | 9.19×10¹⁵ |
| 600 | 3×10¹⁹ | −0.188 | −429 | −383 | −380 | −402 | −402 | 2.74×10¹⁶ |
| 600 | 10²⁰ | −0.124 | −325 | −277 | −276 | −298 | −297 | 8.90×10¹⁶ |
| 600 | 3×10²⁰ | −0.063 | −231 | −178 | −180 | −201 | −201 | 2.48×10¹⁷ |
| 600 | 10²¹ | +0.016 | −127 | −57 | −72 | −89 | −92 | 6.36×10¹⁷ |
| 900 | 10¹⁷ | −0.744 | −345 | −47 | −716 | −510 | −391 | 8.72×10¹³ |
| 900 | 3×10¹⁷ | −0.666 | −688 | −563 | −773 | −749 | −725 | 1.97×10¹⁴ |
| 900 | 10¹⁸ | −0.574 | −719 | −665 | −693 | −704 | −704 | 6.28×10¹⁴ |
| 900 | 3×10¹⁸ | −0.489 | −638 | −593 | −600 | −615 | −617 | 1.88×10¹⁵ |
| 900 | 10¹⁹ | −0.395 | −536 | −491 | −497 | −511 | −514 | 6.23×10¹⁵ |
| 900 | 3×10¹⁹ | −0.310 | −442 | −397 | −402 | −416 | −419 | 1.86×10¹⁶ |
| 900 | 10²⁰ | −0.215 | −337 | −291 | −297 | −312 | −314 | 6.07×10¹⁶ |
| 900 | 3×10²⁰ | −0.124 | −241 | −193 | −200 | −214 | −217 | 1.72×10¹⁷ |
| 900 | 10²¹ | −0.011 | −129 | −74 | −87 | −99 | −105 | 4.59×10¹⁷ |

With four different tenths of the k-points left out of the fit, the mean S at 300 K and 10¹⁹ electrons per cm³ is −459.9, −460.1, −459.8 and −459.9.

#### Limits

The error bar on a Seebeck coefficient from the bands alone is its largest change when a tenth of the k-points is left out of the fit. That covers the sampling alone, and not the functional or the model. U − J is 1.3 eV on Cr d, as fixed by matching half of HSE06's gap in this compound. The moments were started opposed, as in the lowest of the calculated orders that fit this cell, and the cell ended with 0.0 μB. That state is kept at every temperature. Any open shell's filling is the one in which the run settled, and wasn't compared with others. No power factor is given. Moments that heat has disordered would scatter the carriers and change their bands, which this calculation leaves out. The holes are so heavy that they may hop, and the Seebeck coefficient of a band then doesn't apply. The electrons are so heavy that they may hop, and the Seebeck coefficient of a band then doesn't apply. The bands are taken as rigid, and as they are at 0 K. Whether the crystal can be doped so far, or survives these temperatures, isn't decided here.
